# Simulated properties of Cs8Sr2Mn2HgPb3Br24, polymorph F2 (part 3 of 4)

The nominal charges in Cs8Sr2Mn2HgPb3Br24 are Cs +1, Sr +2, Mn +2, Hg +2, Pb +2 and Br -1. A structure search gave the polymorphs and their orderings their names. “The learned potential” is the interatomic potential of that search. PET-MAD and PET-OMat are open learned potentials, and are named wherever they're used. Our DFT code, like VASP, is a plane-wave DFT code. These logs supplement a report on the compound, whose other calculations supply the inputs that aren't derived here.

## The melt of Cs8Sr2Mn2HgPb3Br24

Classical molecular dynamics of the melt in a learned interatomic potential, with diffusion from mean squared displacements and viscosity from the Green–Kubo relation. A melt has no memory of a polymorph, so this holds for the composition. The box holds 320 atoms for 82 ps, so the melt cannot part into two liquids or lose a gas as a real one might, and diffusion in so small a box is somewhat too slow. The nuclei are classical, and the potential has no explicit electrons.

A box of 320 atoms was melted at 1632 K and drawn out into a cube. Copies were run at 1.05, 1.2 and 1.35 times 930 K, from which a slab of polymorph F2 showed signs of melting beside its melt in the runs on the crystal. The melting point may lie well below that. Each settled for 12 ps and was measured for 20 ps at zero pressure, and then ran for 50 ps at its mean volume with a weak thermostat. The time step was 3 fs.

A run is left out if it swelled to over 2.5 times the volume of the crystal at rest, as when something boils off, or if its volume drifted steadily by over 6% from the first three tenths of the measured stretch to the last three. So is any run hotter than one that swelled.

| T (K) | Volume over the crystal's | Drift (%) | Kept |
| --- | --- | --- | --- |
| 980 | 1.33 ± 0.01 | -0.7 | yes |
| 1120 | 1.40 ± 0.01 | -1.1 | yes |
| 1260 | 1.50 ± 0.05 | 7.0 | no |

### Density and heat capacity

The enthalpy is measured from the crystal at rest, whose volume is 36.17 Å³ per atom. Errors are from five blocks, and are doubled, since a melt's blocks are correlated. The density is 1.66054 × 102.206/V, where 102.206 is the mean atomic mass.

| T set (K) | T found (K) | Enthalpy (meV/atom) | V (Å³/atom) | Density (g/cm³) |
| --- | --- | --- | --- | --- |
| 980 | 974 | 357.1 ± 4.6 | 47.99 ± 0.35 | 3.536 ± 0.025 |
| 1120 | 1120 | 412.4 ± 4.6 | 50.78 ± 0.37 | 3.342 ± 0.025 |

A melt that is still settling, or boiling, shows a drift. These are successive tenths of each measured stretch, as the enthalpy and V.

| Tenth | 980 K | 1120 K |
| --- | --- | --- |
| 1 | 370.5, 49.42 | 409.6, 51.03 |
| 2 | 357.1, 47.64 | 411.0, 51.21 |
| 3 | 355.3, 47.71 | 426.2, 51.49 |
| 4 | 364.8, 48.56 | 413.2, 50.75 |
| 5 | 362.5, 48.61 | 403.7, 50.30 |
| 6 | 351.5, 46.96 | 409.8, 50.01 |
| 7 | 350.9, 47.24 | 417.8, 51.01 |
| 8 | 350.6, 47.76 | 412.9, 50.92 |
| 9 | 351.1, 48.14 | 409.1, 50.67 |
| 10 | 356.5, 47.91 | 410.6, 50.45 |

A straight line's slope is Σ (T − T̄) y / Σ (T − T̄)², with the temperatures found, and its error is from the points' errors or their scatter, whichever is larger. With y = ln V the expansion is 4.12/10658 = 387 ± 71 × 10⁻⁶/K, and with y the enthalpy the heat capacity is 4036/10658 = 0.3787 meV/K per atom, or 4.39 ± 0.51 k.

### Structure

g(r) is the density of one element's atoms at a distance r from another's, over their mean density. It was gathered in steps of 0.05 Å, and is printed in steps of 0.1 Å from the first that isn't empty.

At 980 K:

| r (Å) | Mn–Mn | Mn–Br | Mn–Sr | Mn–Cs | Mn–Hg | Mn–Pb | Br–Br | Br–Sr | Br–Cs | Br–Hg | Br–Pb | Sr–Sr | Sr–Cs | Sr–Hg | Sr–Pb | Cs–Cs | Cs–Hg | Cs–Pb | Hg–Hg | Hg–Pb | Pb–Pb |
| --- | --- | --- | --- | --- | --- | --- | --- | --- | --- | --- | --- | --- | --- | --- | --- | --- | --- | --- | --- | --- | --- |
| 2.15 | 0 | 0.03 | 0 | 0 | 0 | 0 | 0 | 0 | 0 | 0 | 0 | 0 | 0 | 0 | 0 | 0 | 0 | 0 | 0 | 0 | 0 |
| 2.25 | 0 | 0.89 | 0 | 0 | 0 | 0 | 0 | 0 | 0 | 0.18 | 0 | 0 | 0 | 0 | 0 | 0 | 0 | 0 | 0 | 0 | 0 |
| 2.35 | 0 | 4.68 | 0 | 0 | 0 | 0 | 0 | 0 | 0 | 2.71 | 0.01 | 0 | 0 | 0 | 0 | 0 | 0 | 0 | 0 | 0 | 0 |
| 2.45 | 0 | 10.01 | 0 | 0 | 0 | 0 | 0 | 0 | 0 | 6.94 | 0.15 | 0 | 0 | 0 | 0 | 0 | 0 | 0 | 0 | 0 | 0 |
| 2.55 | 0 | 9.93 | 0 | 0 | 0 | 0 | 0 | 0.04 | 0 | 8.20 | 1.16 | 0 | 0 | 0 | 0 | 0 | 0 | 0 | 0 | 0 | 0 |
| 2.65 | 0 | 6.56 | 0 | 0 | 0 | 0 | 0 | 0.50 | 0 | 5.92 | 3.25 | 0 | 0 | 0 | 0 | 0 | 0 | 0 | 0 | 0 | 0 |
| 2.75 | 0 | 3.76 | 0 | 0 | 0 | 0.03 | 0 | 2.21 | 0 | 3.73 | 5.33 | 0 | 0 | 0 | 0 | 0 | 0 | 0 | 0 | 0 | 0 |
| 2.85 | 0 | 1.69 | 0 | 0 | 0 | 0 | 0 | 4.86 | 0 | 2.37 | 5.59 | 0 | 0 | 0 | 0 | 0 | 0 | 0 | 0 | 0 | 0 |
| 2.95 | 0 | 0.92 | 0 | 0 | 0 | 0 | 0.01 | 6.65 | 0.06 | 1.38 | 4.59 | 0 | 0 | 0 | 0 | 0 | 0.02 | 0 | 0 | 0 | 0 |
| 3.05 | 0.08 | 0.49 | 0 | 0.01 | 0 | 0 | 0.02 | 6.71 | 0.30 | 0.86 | 3.58 | 0 | 0 | 0 | 0 | 0 | 0 | 0 | 0 | 0 | 0 |
| 3.15 | 0.07 | 0.28 | 0.04 | 0 | 0 | 0 | 0.07 | 5.52 | 0.85 | 0.70 | 2.79 | 0 | 0 | 0 | 0 | 0 | 0 | 0 | 0 | 0.10 | 0.03 |
| 3.25 | 0.21 | 0.26 | 0.07 | 0 | 0 | 0.05 | 0.18 | 3.93 | 1.70 | 0.56 | 2.11 | 0 | 0 | 0 | 0 | 0.01 | 0.02 | 0 | 0 | 0.05 | 0 |
| 3.35 | 0.07 | 0.14 | 0.23 | 0.06 | 0.27 | 0.11 | 0.37 | 2.68 | 2.41 | 0.48 | 1.72 | 0 | 0 | 0.07 | 0 | 0 | 0.02 | 0.01 | 0 | 0.09 | 0.03 |
| 3.45 | 0.25 | 0.14 | 0.22 | 0.06 | 0.31 | 0.27 | 0.65 | 1.76 | 2.89 | 0.44 | 1.43 | 0 | 0.01 | 0.06 | 0.04 | 0 | 0.16 | 0.03 | 0.26 | 0.08 | 0.06 |
| 3.55 | 0.54 | 0.20 | 0.54 | 0.17 | 0.48 | 0.24 | 0.96 | 1.20 | 3.07 | 0.45 | 1.19 | 0 | 0.01 | 0.53 | 0.14 | 0.02 | 0.38 | 0.08 | 0 | 0.24 | 0.19 |
| 3.65 | 0.56 | 0.16 | 0.87 | 0.30 | 0.34 | 0.45 | 1.26 | 0.90 | 2.89 | 0.42 | 0.97 | 0 | 0.01 | 0.45 | 0.26 | 0.04 | 0.49 | 0.09 | 0 | 0.26 | 0.30 |
| 3.75 | 0.43 | 0.18 | 1.33 | 0.48 | 0.48 | 0.82 | 1.58 | 0.63 | 2.67 | 0.35 | 0.77 | 0.32 | 0.05 | 0.75 | 0.34 | 0.09 | 0.79 | 0.12 | 0.64 | 0.43 | 0.38 |
| 3.85 | 0.56 | 0.22 | 1.80 | 0.70 | 0.66 | 0.73 | 1.78 | 0.53 | 2.21 | 0.38 | 0.67 | 0.51 | 0.10 | 1.06 | 0.52 | 0.14 | 1.00 | 0.21 | 0.81 | 0.75 | 0.97 |
| 3.95 | 0.53 | 0.21 | 2.03 | 1.05 | 0.29 | 0.87 | 1.93 | 0.44 | 1.89 | 0.37 | 0.60 | 0.34 | 0.19 | 1.20 | 0.83 | 0.18 | 1.22 | 0.33 | 0.19 | 1.16 | 0.90 |
| 4.05 | 1.01 | 0.28 | 2.44 | 1.16 | 0.96 | 1.10 | 1.94 | 0.37 | 1.68 | 0.37 | 0.51 | 1.41 | 0.22 | 1.42 | 1.22 | 0.31 | 1.58 | 0.49 | 0.18 | 0.95 | 1.22 |
| 4.15 | 0.35 | 0.31 | 2.29 | 1.66 | 0.74 | 1.19 | 1.90 | 0.34 | 1.40 | 0.40 | 0.45 | 1.31 | 0.38 | 1.27 | 1.24 | 0.38 | 1.30 | 0.78 | 0.35 | 1.16 | 1.18 |
| 4.25 | 0.62 | 0.34 | 2.25 | 1.73 | 0.54 | 1.07 | 1.84 | 0.30 | 1.23 | 0.42 | 0.43 | 2.29 | 0.51 | 1.51 | 1.86 | 0.53 | 1.71 | 1.00 | 1.16 | 0.89 | 1.65 |
| 4.35 | 0.83 | 0.33 | 2.07 | 2.05 | 0.68 | 0.82 | 1.72 | 0.32 | 1.06 | 0.43 | 0.40 | 2.66 | 0.74 | 1.79 | 1.82 | 0.55 | 1.84 | 1.14 | 0.16 | 1.09 | 1.50 |
| 4.45 | 0.68 | 0.38 | 1.77 | 1.98 | 0.68 | 0.90 | 1.56 | 0.32 | 0.92 | 0.48 | 0.41 | 2.62 | 0.98 | 1.29 | 2.04 | 0.72 | 1.95 | 1.33 | 0.61 | 1.12 | 1.77 |
| 4.55 | 0.98 | 0.41 | 1.76 | 2.08 | 0.51 | 1.09 | 1.44 | 0.34 | 0.87 | 0.48 | 0.41 | 2.44 | 1.08 | 1.24 | 1.79 | 0.80 | 2.14 | 1.51 | 0.43 | 1.21 | 2.02 |
| 4.65 | 0.56 | 0.45 | 1.51 | 2.25 | 0.55 | 1.08 | 1.26 | 0.37 | 0.77 | 0.53 | 0.42 | 2.75 | 1.32 | 1.08 | 1.81 | 0.88 | 1.91 | 1.69 | 0.42 | 1.05 | 1.95 |
| 4.75 | 0.67 | 0.53 | 1.53 | 2.16 | 0.70 | 1.12 | 1.16 | 0.37 | 0.74 | 0.50 | 0.44 | 2.69 | 1.62 | 1.20 | 1.75 | 0.89 | 2.17 | 1.70 | 0.67 | 1.07 | 1.78 |
| 4.85 | 0.67 | 0.58 | 1.21 | 2.10 | 0.61 | 1.14 | 1.01 | 0.37 | 0.70 | 0.55 | 0.45 | 2.56 | 1.74 | 1.12 | 1.74 | 1.07 | 1.96 | 1.89 | 0.64 | 0.83 | 1.39 |
| 4.95 | 0.61 | 0.58 | 1.57 | 1.81 | 0.55 | 0.96 | 0.98 | 0.44 | 0.65 | 0.56 | 0.48 | 1.69 | 1.85 | 0.86 | 1.48 | 1.10 | 1.66 | 1.95 | 0.62 | 0.96 | 1.52 |
| 5.05 | 0.24 | 0.66 | 1.52 | 1.87 | 0.65 | 0.74 | 0.90 | 0.46 | 0.64 | 0.74 | 0.48 | 1.92 | 1.83 | 0.86 | 1.44 | 1.18 | 1.80 | 1.96 | 0.47 | 1.04 | 1.36 |
| 5.15 | 0.40 | 0.72 | 1.23 | 1.82 | 0.62 | 0.85 | 0.86 | 0.46 | 0.61 | 0.73 | 0.59 | 1.79 | 1.84 | 0.88 | 1.64 | 1.27 | 1.62 | 2.01 | 0.79 | 0.89 | 1.21 |
| 5.25 | 0.24 | 0.84 | 1.03 | 1.75 | 0.57 | 0.83 | 0.84 | 0.57 | 0.61 | 0.76 | 0.59 | 1.26 | 1.85 | 0.79 | 1.15 | 1.30 | 1.59 | 1.84 | 1.09 | 1.16 | 1.21 |
| 5.35 | 0.34 | 0.87 | 1.24 | 1.57 | 0.71 | 0.68 | 0.80 | 0.59 | 0.63 | 0.86 | 0.61 | 1.50 | 1.81 | 0.84 | 1.00 | 1.30 | 1.46 | 1.73 | 0.42 | 0.91 | 1.16 |
| 5.45 | 0.51 | 0.90 | 1.11 | 1.67 | 0.71 | 0.74 | 0.79 | 0.64 | 0.64 | 0.85 | 0.71 | 1.42 | 1.71 | 0.99 | 1.22 | 1.41 | 1.42 | 1.76 | 0.92 | 0.93 | 1.29 |
| 5.55 | 0.46 | 1.05 | 1.07 | 1.75 | 0.49 | 0.71 | 0.82 | 0.76 | 0.64 | 0.91 | 0.69 | 1.34 | 1.78 | 0.76 | 1.10 | 1.38 | 1.34 | 1.55 | 0.30 | 0.94 | 1.26 |
| 5.65 | 0.45 | 1.05 | 0.85 | 1.49 | 0.50 | 0.50 | 0.80 | 0.79 | 0.67 | 1.05 | 0.76 | 1.86 | 1.55 | 0.68 | 1.16 | 1.45 | 1.47 | 1.49 | 0.57 | 1.01 | 1.19 |
| 5.75 | 0.34 | 1.07 | 0.74 | 1.46 | 0.41 | 0.57 | 0.84 | 0.87 | 0.67 | 1.12 | 0.86 | 1.25 | 1.62 | 0.68 | 0.97 | 1.36 | 1.25 | 1.56 | 0.63 | 0.88 | 1.12 |
| 5.85 | 0.31 | 1.19 | 0.64 | 1.44 | 0.46 | 0.55 | 0.86 | 0.93 | 0.71 | 1.08 | 0.96 | 0.99 | 1.47 | 0.53 | 0.77 | 1.26 | 1.29 | 1.44 | 0.44 | 0.95 | 1.10 |
| 5.95 | 0.57 | 1.21 | 0.51 | 1.45 | 0.53 | 0.64 | 0.90 | 0.96 | 0.74 | 1.14 | 1.03 | 0.83 | 1.37 | 0.66 | 0.97 | 1.33 | 1.24 | 1.47 | 0.60 | 0.91 | 0.93 |

At 1120 K:

| r (Å) | Mn–Mn | Mn–Br | Mn–Sr | Mn–Cs | Mn–Hg | Mn–Pb | Br–Br | Br–Sr | Br–Cs | Br–Hg | Br–Pb | Sr–Sr | Sr–Cs | Sr–Hg | Sr–Pb | Cs–Cs | Cs–Hg | Cs–Pb | Hg–Hg | Hg–Pb | Pb–Pb |
| --- | --- | --- | --- | --- | --- | --- | --- | --- | --- | --- | --- | --- | --- | --- | --- | --- | --- | --- | --- | --- | --- |
| 2.15 | 0 | 0.06 | 0 | 0 | 0 | 0 | 0 | 0 | 0 | 0.01 | 0 | 0 | 0 | 0 | 0 | 0 | 0 | 0 | 0 | 0 | 0 |
| 2.25 | 0 | 1.19 | 0 | 0 | 0 | 0 | 0 | 0 | 0 | 0.41 | 0 | 0 | 0 | 0 | 0 | 0 | 0 | 0 | 0 | 0 | 0 |
| 2.35 | 0 | 5.29 | 0 | 0 | 0 | 0 | 0 | 0 | 0 | 3.56 | 0.01 | 0 | 0 | 0 | 0 | 0 | 0 | 0 | 0 | 0 | 0 |
| 2.45 | 0 | 9.57 | 0 | 0 | 0 | 0 | 0 | 0 | 0 | 7.17 | 0.25 | 0 | 0 | 0 | 0 | 0 | 0 | 0 | 0 | 0 | 0 |
| 2.55 | 0 | 10.07 | 0 | 0 | 0 | 0 | 0 | 0.09 | 0 | 7.71 | 1.57 | 0 | 0 | 0 | 0 | 0 | 0 | 0 | 0 | 0 | 0 |
| 2.65 | 0 | 6.95 | 0 | 0 | 0 | 0 | 0 | 0.73 | 0 | 5.43 | 3.77 | 0 | 0 | 0 | 0 | 0 | 0 | 0 | 0 | 0 | 0 |
| 2.75 | 0 | 3.79 | 0 | 0 | 0 | 0 | 0 | 2.54 | 0 | 3.70 | 5.30 | 0 | 0 | 0 | 0 | 0 | 0 | 0 | 0 | 0 | 0 |
| 2.85 | 0 | 1.97 | 0 | 0 | 0 | 0.03 | 0 | 5.30 | 0.01 | 2.23 | 5.52 | 0 | 0 | 0 | 0 | 0 | 0 | 0 | 0 | 0 | 0 |
| 2.95 | 0.09 | 1.06 | 0 | 0 | 0 | 0 | 0.01 | 6.84 | 0.13 | 1.48 | 4.58 | 0 | 0 | 0 | 0 | 0 | 0 | 0 | 0 | 0 | 0 |
| 3.05 | 0.17 | 0.70 | 0 | 0 | 0 | 0 | 0.03 | 6.38 | 0.43 | 1.14 | 3.50 | 0 | 0 | 0 | 0 | 0 | 0.02 | 0 | 0 | 0 | 0 |
| 3.15 | 0.24 | 0.40 | 0 | 0.01 | 0.08 | 0.03 | 0.10 | 5.09 | 0.97 | 0.82 | 2.77 | 0 | 0 | 0 | 0 | 0 | 0.02 | 0 | 0 | 0 | 0.04 |
| 3.25 | 0.22 | 0.32 | 0.07 | 0.02 | 0.23 | 0.07 | 0.21 | 3.94 | 1.72 | 0.72 | 2.15 | 0 | 0 | 0.07 | 0 | 0 | 0 | 0 | 0 | 0.05 | 0 |
| 3.35 | 0.42 | 0.22 | 0.39 | 0.02 | 0.14 | 0.21 | 0.40 | 2.75 | 2.41 | 0.63 | 1.70 | 0 | 0 | 0.14 | 0.02 | 0 | 0.02 | 0.01 | 0 | 0.24 | 0.06 |
| 3.45 | 0.74 | 0.19 | 0.33 | 0.06 | 0.27 | 0.27 | 0.70 | 1.86 | 2.74 | 0.53 | 1.38 | 0 | 0 | 0.33 | 0.04 | 0.03 | 0.05 | 0.05 | 0.27 | 0.26 | 0.09 |
| 3.55 | 1.39 | 0.23 | 0.51 | 0.15 | 0.31 | 0.36 | 0.98 | 1.29 | 2.87 | 0.50 | 1.06 | 0 | 0.02 | 0.19 | 0.08 | 0.07 | 0.21 | 0.09 | 0.75 | 0.63 | 0.25 |
| 3.65 | 1.19 | 0.19 | 0.63 | 0.28 | 0.36 | 0.48 | 1.29 | 0.94 | 2.71 | 0.51 | 0.92 | 0.06 | 0.01 | 0.72 | 0.26 | 0.08 | 0.43 | 0.15 | 0.96 | 0.40 | 0.16 |
| 3.75 | 1.19 | 0.24 | 1.19 | 0.41 | 0.40 | 0.68 | 1.56 | 0.72 | 2.49 | 0.39 | 0.73 | 0.17 | 0.07 | 0.56 | 0.38 | 0.13 | 0.55 | 0.22 | 0.46 | 0.45 | 0.33 |
| 3.85 | 1.72 | 0.25 | 1.07 | 0.70 | 0.32 | 0.95 | 1.74 | 0.57 | 2.10 | 0.43 | 0.70 | 0.53 | 0.09 | 1.07 | 0.63 | 0.17 | 0.74 | 0.30 | 0.85 | 0.75 | 0.48 |
| 3.95 | 1.27 | 0.23 | 1.76 | 0.86 | 0.41 | 0.85 | 1.83 | 0.44 | 1.90 | 0.47 | 0.60 | 1.22 | 0.19 | 1.13 | 0.66 | 0.25 | 0.84 | 0.37 | 0.21 | 1.46 | 0.64 |
| 4.05 | 1.21 | 0.24 | 1.51 | 1.15 | 0.78 | 1.32 | 1.85 | 0.41 | 1.65 | 0.42 | 0.50 | 1.02 | 0.29 | 1.31 | 1.26 | 0.36 | 1.21 | 0.59 | 0 | 1.55 | 0.82 |
| 4.15 | 1.71 | 0.38 | 1.94 | 1.33 | 0.69 | 1.28 | 1.86 | 0.37 | 1.40 | 0.50 | 0.47 | 1.71 | 0.39 | 1.15 | 1.51 | 0.42 | 1.20 | 0.81 | 0.55 | 0.95 | 1.19 |
| 4.25 | 1.32 | 0.34 | 1.72 | 1.52 | 0.70 | 1.32 | 1.77 | 0.30 | 1.20 | 0.40 | 0.49 | 2.21 | 0.48 | 0.96 | 1.72 | 0.59 | 1.19 | 0.86 | 0 | 1.47 | 1.13 |
| 4.35 | 1.09 | 0.40 | 1.94 | 1.82 | 0.80 | 1.24 | 1.63 | 0.32 | 1.11 | 0.51 | 0.43 | 2.05 | 0.81 | 1.22 | 1.90 | 0.68 | 1.38 | 1.03 | 0.83 | 1.38 | 1.36 |
| 4.45 | 1.00 | 0.37 | 1.27 | 1.74 | 0.76 | 1.06 | 1.53 | 0.31 | 0.98 | 0.48 | 0.41 | 2.05 | 1.02 | 1.37 | 2.16 | 0.67 | 1.63 | 1.29 | 0.32 | 1.66 | 1.43 |
| 4.55 | 0.73 | 0.43 | 1.71 | 1.89 | 0.66 | 1.19 | 1.42 | 0.32 | 0.88 | 0.51 | 0.47 | 2.39 | 1.21 | 1.15 | 1.82 | 0.76 | 1.71 | 1.27 | 0.77 | 1.28 | 1.20 |
| 4.65 | 1.11 | 0.46 | 1.93 | 2.11 | 0.66 | 1.05 | 1.32 | 0.35 | 0.81 | 0.49 | 0.44 | 2.10 | 1.31 | 1.14 | 1.89 | 0.83 | 1.50 | 1.53 | 0.44 | 1.42 | 1.39 |
| 4.75 | 0.84 | 0.56 | 1.53 | 2.06 | 0.42 | 0.91 | 1.18 | 0.35 | 0.72 | 0.53 | 0.44 | 2.05 | 1.60 | 0.88 | 2.13 | 0.98 | 1.78 | 1.56 | 0.85 | 1.55 | 1.36 |
| 4.85 | 0.64 | 0.60 | 1.40 | 2.08 | 0.75 | 1.06 | 1.06 | 0.40 | 0.74 | 0.59 | 0.52 | 1.59 | 1.61 | 0.92 | 1.86 | 1.11 | 1.61 | 1.88 | 1.08 | 1.26 | 1.18 |
| 4.95 | 0.65 | 0.65 | 1.46 | 1.89 | 0.62 | 1.10 | 0.98 | 0.33 | 0.69 | 0.63 | 0.51 | 1.75 | 1.82 | 0.97 | 1.76 | 1.16 | 1.78 | 1.75 | 1.04 | 1.49 | 1.65 |
| 5.05 | 0.87 | 0.72 | 1.34 | 1.82 | 0.56 | 0.77 | 0.93 | 0.46 | 0.68 | 0.65 | 0.56 | 1.34 | 1.75 | 0.78 | 1.60 | 1.03 | 1.83 | 1.81 | 0.87 | 0.93 | 1.15 |
| 5.15 | 0.45 | 0.72 | 1.06 | 1.86 | 0.54 | 0.98 | 0.89 | 0.51 | 0.68 | 0.69 | 0.60 | 1.23 | 1.96 | 0.99 | 1.70 | 1.22 | 1.62 | 1.82 | 1.20 | 1.62 | 1.33 |
| 5.25 | 0.66 | 0.77 | 1.18 | 1.87 | 0.60 | 0.99 | 0.86 | 0.58 | 0.66 | 0.75 | 0.61 | 1.10 | 1.92 | 1.10 | 1.30 | 1.26 | 1.57 | 1.80 | 1.16 | 1.37 | 1.05 |
| 5.35 | 0.69 | 0.83 | 1.10 | 1.84 | 0.61 | 0.89 | 0.84 | 0.57 | 0.66 | 0.84 | 0.66 | 1.34 | 1.82 | 0.98 | 1.45 | 1.30 | 1.64 | 1.69 | 0.33 | 1.22 | 1.10 |
| 5.45 | 0.43 | 0.97 | 0.91 | 1.71 | 0.67 | 0.76 | 0.84 | 0.60 | 0.69 | 0.93 | 0.70 | 0.94 | 1.89 | 0.59 | 1.39 | 1.33 | 1.33 | 1.61 | 0.75 | 1.20 | 1.08 |
| 5.55 | 0.46 | 1.02 | 1.02 | 1.57 | 0.67 | 0.79 | 0.84 | 0.71 | 0.68 | 0.93 | 0.74 | 1.06 | 1.69 | 0.90 | 1.13 | 1.39 | 1.44 | 1.66 | 0.42 | 1.15 | 1.08 |
| 5.65 | 0.47 | 1.04 | 0.71 | 1.73 | 0.52 | 0.67 | 0.85 | 0.75 | 0.68 | 1.02 | 0.83 | 0.87 | 1.72 | 0.92 | 1.14 | 1.29 | 1.35 | 1.51 | 0.90 | 1.20 | 1.18 |
| 5.75 | 0.55 | 1.06 | 0.53 | 1.52 | 0.51 | 0.63 | 0.86 | 0.84 | 0.74 | 1.07 | 0.88 | 0.82 | 1.69 | 0.65 | 1.05 | 1.33 | 1.49 | 1.52 | 0.48 | 1.17 | 1.11 |
| 5.85 | 0.63 | 1.15 | 0.59 | 1.47 | 0.58 | 0.68 | 0.87 | 0.91 | 0.72 | 1.05 | 0.91 | 1.14 | 1.66 | 0.88 | 1.09 | 1.26 | 1.34 | 1.40 | 0.65 | 0.95 | 0.92 |
| 5.95 | 0.52 | 1.16 | 0.56 | 1.37 | 0.56 | 0.54 | 0.89 | 0.98 | 0.76 | 1.14 | 1.01 | 0.92 | 1.56 | 0.58 | 1.05 | 1.29 | 1.22 | 1.45 | 0.72 | 0.79 | 0.94 |

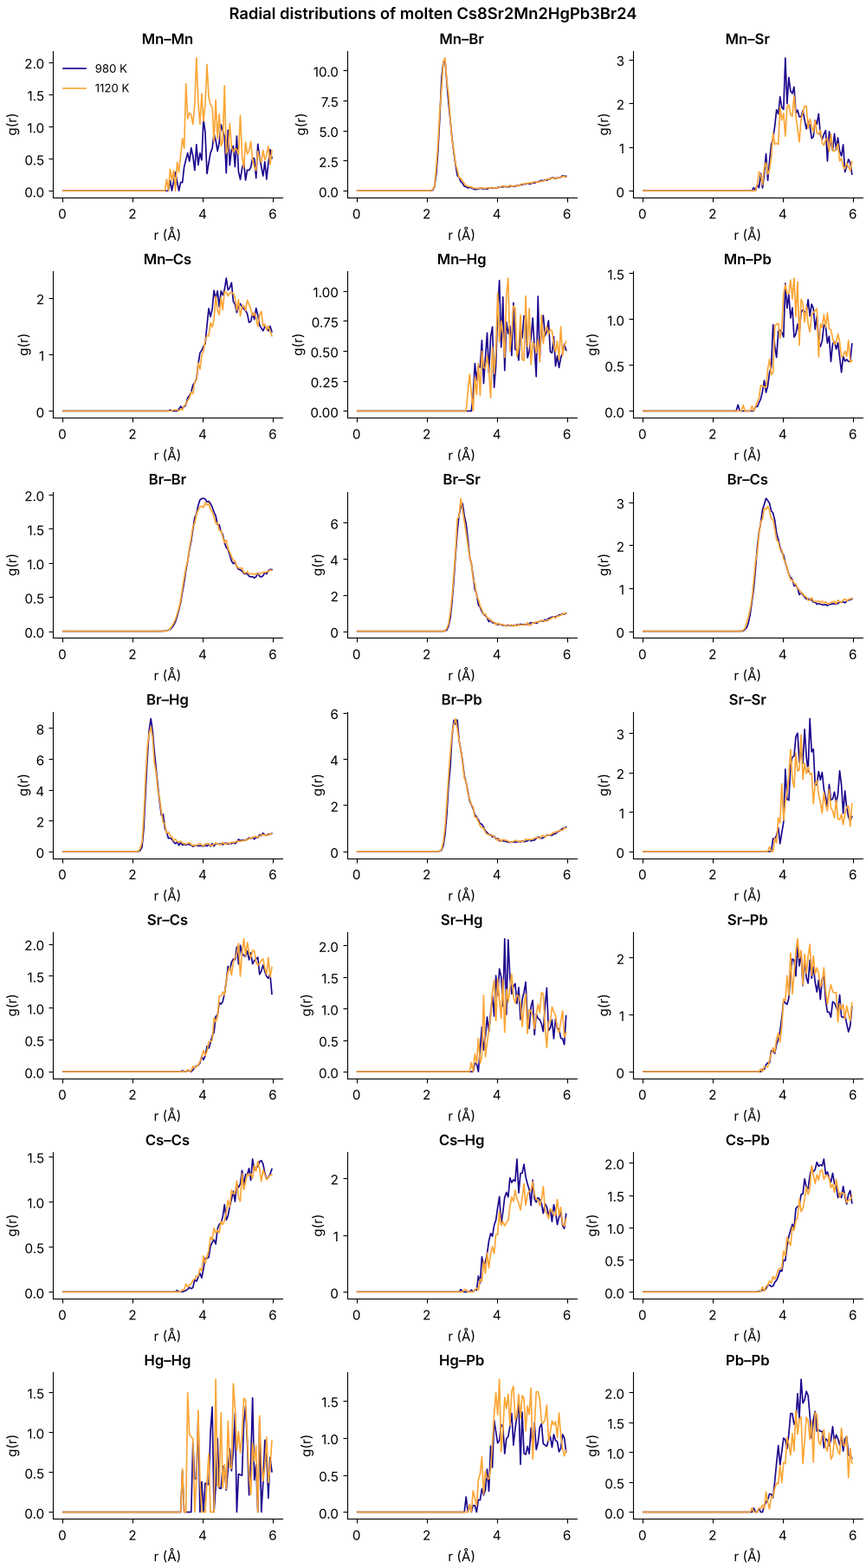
The radial distribution of each pair of elements in molten Cs8Sr2Mn2HgPb3Br24, at 980 and 1120 K.

The number of neighbours is the integral of 4πr²ρ g(r) out to the minimum after the first peak, on the finer steps. A peak under 0.8 doesn't count, and a pair is left out unless g(r), smoothed, then falls to under 1 and under 0.6 of the peak within the range gathered.

| T (K) | Pair | Peak (Å) | Height | Minimum (Å) | Of the second round the first | Of the first round the second |
| --- | --- | --- | --- | --- | --- | --- |
| 980 | Mn–Mn | 4.53 | 1.0 | 5.25 | 0.27 | 0.27 |
| 1120 | Mn–Mn | 3.83 | 2.1 | 5.55 | 0.51 | 0.51 |
| 980 | Mn–Br | 2.53 | 10.9 | 3.45 | 4.14 | 0.35 |
| 1120 | Mn–Br | 2.53 | 11.0 | 3.45 | 4.14 | 0.34 |
| 980 | Mn–Hg | 4.08 | 1.1 | 5.80 | 0.20 | 0.40 |
| 980 | Mn–Pb | 4.08 | 1.4 | 5.75 | 0.82 | 0.54 |
| 1120 | Mn–Pb | 4.33 | 1.4 | 5.75 | 0.86 | 0.57 |
| 980 | Br–Br | 4.03 | 1.9 | 5.45 | 8.14 | 8.14 |
| 1120 | Br–Br | 4.08 | 1.9 | 5.50 | 7.88 | 7.88 |
| 980 | Br–Sr | 3.03 | 7.0 | 4.30 | 0.52 | 6.22 |
| 1120 | Br–Sr | 2.98 | 7.3 | 4.30 | 0.50 | 6.01 |
| 980 | Br–Cs | 3.53 | 3.1 | 5.30 | 2.69 | 8.07 |
| 1120 | Br–Cs | 3.58 | 2.9 | 5.30 | 2.54 | 7.63 |
| 980 | Br–Hg | 2.53 | 8.6 | 4.05 | 0.18 | 4.30 |
| 1120 | Br–Hg | 2.53 | 8.1 | 3.80 | 0.17 | 4.01 |
| 980 | Br–Pb | 2.88 | 5.7 | 4.50 | 0.73 | 5.88 |
| 1120 | Br–Pb | 2.83 | 5.7 | 4.45 | 0.69 | 5.55 |
| 1120 | Sr–Sr | 4.53 | 3.0 | 5.70 | 0.79 | 0.79 |
| 1120 | Sr–Hg | 4.03 | 1.5 | 5.45 | 0.24 | 0.49 |
| 980 | Hg–Hg | 5.23 | 1.3 | 5.60 | 0.16 | 0.16 |
| 1120 | Hg–Hg | 3.58 | 1.5 | 4.05 | 0.03 | 0.03 |

### Diffusion

The mean squared displacement of Mn, in Å²:

| Time (ps) | 980 K | 1120 K |
| --- | --- | --- |
| 0.1 | 0.21 | 0.24 |
| 0.2 | 0.45 | 0.52 |
| 0.3 | 0.66 | 0.78 |
| 0.4 | 0.85 | 1.01 |
| 0.7 | 1.43 | 1.77 |
| 1.2 | 2.20 | 2.92 |
| 1.9 | 3.13 | 4.36 |
| 3.1 | 4.47 | 6.40 |
| 5.0 | 6.50 | 9.44 |
| 7.5 | 9.24 | 14.04 |
| 10.0 | 11.94 | 17.53 |
| 12.5 | 14.87 | 21.23 |
| 15.0 | 18.66 | 25.20 |
| 17.5 | 22.52 | 30.15 |
| 20.0 | 25.03 | 34.52 |

The mean squared displacement of Br, in Å²:

| Time (ps) | 980 K | 1120 K |
| --- | --- | --- |
| 0.1 | 0.24 | 0.27 |
| 0.2 | 0.65 | 0.74 |
| 0.3 | 1.03 | 1.20 |
| 0.4 | 1.35 | 1.62 |
| 0.7 | 2.25 | 2.79 |
| 1.2 | 3.49 | 4.57 |
| 1.9 | 4.97 | 6.82 |
| 3.1 | 7.28 | 10.31 |
| 5.0 | 10.50 | 15.68 |
| 7.5 | 14.95 | 23.05 |
| 10.0 | 18.93 | 30.18 |
| 12.5 | 22.88 | 37.09 |
| 15.0 | 27.08 | 44.81 |
| 17.5 | 30.98 | 52.15 |
| 20.0 | 34.41 | 59.40 |

The mean squared displacement of Sr, in Å²:

| Time (ps) | 980 K | 1120 K |
| --- | --- | --- |
| 0.1 | 0.20 | 0.22 |
| 0.2 | 0.42 | 0.48 |
| 0.3 | 0.64 | 0.74 |
| 0.4 | 0.83 | 0.98 |
| 0.7 | 1.32 | 1.62 |
| 1.2 | 2.03 | 2.71 |
| 1.9 | 2.88 | 4.06 |
| 3.1 | 4.11 | 6.26 |
| 5.0 | 5.76 | 9.79 |
| 7.5 | 8.47 | 15.15 |
| 10.0 | 10.75 | 20.49 |
| 12.5 | 13.36 | 25.12 |
| 15.0 | 15.79 | 30.71 |
| 17.5 | 17.67 | 36.08 |
| 20.0 | 20.20 | 42.19 |

The mean squared displacement of Cs, in Å²:

| Time (ps) | 980 K | 1120 K |
| --- | --- | --- |
| 0.1 | 0.17 | 0.19 |
| 0.2 | 0.55 | 0.64 |
| 0.3 | 1.00 | 1.18 |
| 0.4 | 1.43 | 1.71 |
| 0.7 | 2.46 | 3.07 |
| 1.2 | 3.74 | 4.87 |
| 1.9 | 5.22 | 7.13 |
| 3.1 | 7.61 | 10.59 |
| 5.0 | 11.03 | 15.84 |
| 7.5 | 15.96 | 22.75 |
| 10.0 | 20.80 | 29.41 |
| 12.5 | 25.55 | 35.66 |
| 15.0 | 30.27 | 42.43 |
| 17.5 | 35.58 | 50.38 |
| 20.0 | 39.20 | 56.19 |

The mean squared displacement of Hg, in Å²:

| Time (ps) | 980 K | 1120 K |
| --- | --- | --- |
| 0.1 | 0.10 | 0.11 |
| 0.2 | 0.33 | 0.38 |
| 0.3 | 0.63 | 0.72 |
| 0.4 | 0.94 | 1.09 |
| 0.7 | 1.81 | 2.17 |
| 1.2 | 3.07 | 3.96 |
| 1.9 | 4.40 | 6.26 |
| 3.1 | 6.40 | 9.56 |
| 5.0 | 8.92 | 14.13 |
| 7.5 | 11.80 | 20.59 |
| 10.0 | 13.37 | 27.25 |
| 12.5 | 16.04 | 34.24 |
| 15.0 | 18.74 | 40.72 |
| 17.5 | 22.60 | 49.09 |
| 20.0 | 25.94 | 56.30 |

The mean squared displacement of Pb, in Å²:

| Time (ps) | 980 K | 1120 K |
| --- | --- | --- |
| 0.1 | 0.10 | 0.11 |
| 0.2 | 0.30 | 0.34 |
| 0.3 | 0.53 | 0.62 |
| 0.4 | 0.76 | 0.90 |
| 0.7 | 1.38 | 1.72 |
| 1.2 | 2.20 | 2.95 |
| 1.9 | 3.14 | 4.48 |
| 3.1 | 4.49 | 6.93 |
| 5.0 | 6.35 | 10.95 |
| 7.5 | 8.98 | 16.29 |
| 10.0 | 11.21 | 21.60 |
| 12.5 | 13.62 | 27.08 |
| 15.0 | 16.05 | 32.98 |
| 17.5 | 17.85 | 38.62 |
| 20.0 | 19.96 | 44.42 |

D is a sixth of the slope between a tenth and four tenths of the run, with an error from resampling the atoms. The table has it in 10⁻⁵ cm²/s, which is a tenth of an Å²/ps.

| Element | 980 K | 1120 K |
| --- | --- | --- |
| Mn | 2.11 ± 0.44 | 2.73 ± 0.38 |
| Br | 2.66 ± 0.13 | 4.84 ± 0.27 |
| Sr | 1.59 ± 0.22 | 3.54 ± 0.48 |
| Cs | 3.16 ± 0.27 | 4.50 ± 0.35 |
| Hg | 1.85 ± 0.23 | 4.68 ± 1.96 |
| Pb | 1.51 ± 0.18 | 3.71 ± 0.40 |

### Ionic conductivity

If the ions moved independently with their nominal charges, σ would be Σ N q² D / (V kT), which is 16.02 S/cm when q is in e, D in Å²/ps, V in Å³ and kT in eV. At 980 K that is 16.02 × (16 × 2² × 0.2110 + 192 × 1² × 0.2658 + 16 × 2² × 0.1585 + 64 × 1² × 0.3164 + 8 × 2² × 0.1852 + 24 × 2² × 0.1506)/(15359 × 0.0844) = 1.42 S/cm. Ions that are bound in a complex move together and carry less. So the second value uses the growth of the squared total dipole, Σ q r, between 1 and 3 ps, in the place of 6 t Σ N q² D. Its error is from five blocks.

| T (K) | Independent (S/cm) | Dipole's growth over 6 t V (e²/Å ps) | Together (S/cm) |
| --- | --- | --- | --- |
| 980 | 1.42 ± 0.06 | 3.46e-3 ± 4.03e-4 | 0.66 ± 0.08 |
| 1120 | 2.17 ± 0.10 | 5.54e-3 ± 9.05e-4 | 0.92 ± 0.15 |

### Viscosity

The viscosity is V/kT times the integral of a shear stress's correlation with itself. Five independent shear stresses were followed, each in two halves of the run, and the error is the standard error of those ten. The table has the integral in mPa s against its upper limit.

| Limit (ps) | 980 K | 1120 K |
| --- | --- | --- |
| 0.2 | 0.70 ± 0.03 | 0.52 ± 0.02 |
| 0.4 | 0.92 ± 0.06 | 0.63 ± 0.03 |
| 0.6 | 1.08 ± 0.08 | 0.71 ± 0.04 |
| 0.8 | 1.18 ± 0.09 | 0.79 ± 0.06 |
| 1.0 | 1.24 ± 0.10 | 0.86 ± 0.09 |
| 1.2 | 1.30 ± 0.12 | 0.89 ± 0.09 |
| 1.4 | 1.35 ± 0.12 | 0.89 ± 0.09 |
| 1.6 | 1.39 ± 0.12 | 0.91 ± 0.08 |
| 1.8 | 1.40 ± 0.14 | 0.91 ± 0.10 |
| 2.0 | 1.40 ± 0.16 | 0.92 ± 0.12 |
| 2.2 | 1.41 ± 0.16 | 0.95 ± 0.14 |
| 2.4 | 1.42 ± 0.16 | 0.98 ± 0.15 |
| 2.6 | 1.37 ± 0.18 | 1.01 ± 0.16 |
| 2.8 | 1.33 ± 0.18 | 1.01 ± 0.16 |
| 3.0 | 1.32 ± 0.18 | 1.04 ± 0.17 |
| 3.2 | 1.34 ± 0.17 | 1.05 ± 0.18 |
| 3.4 | 1.36 ± 0.16 | 1.04 ± 0.20 |
| 3.6 | 1.37 ± 0.16 | 1.02 ± 0.20 |
| 3.8 | 1.42 ± 0.17 | 1.00 ± 0.21 |
| 4.0 | 1.44 ± 0.18 | 1.00 ± 0.22 |

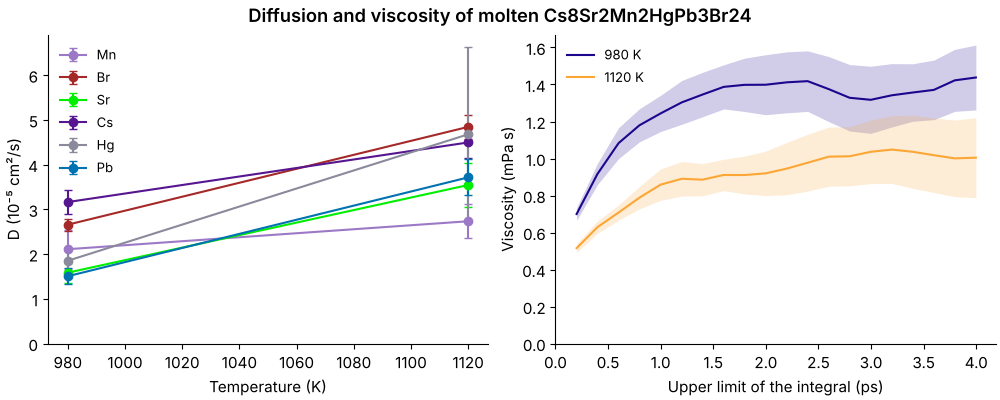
Each element's diffusion coefficient in molten Cs8Sr2Mn2HgPb3Br24 against temperature (left), and the Green–Kubo integral of its shear stress with its standard error (right). Its noise grows with the limit, so a viscosity is read from the first stretch that rises by under 15%, if there is one, and leaves out any later drift.

Noise grows with the limit, so the value taken is the mean over the first stretch, from 0.6, 1, 1.4 or 2 ps to twice that, in which the integral rises by under 15%. Half that stretch's change is added to its error in quadrature. Failing such a stretch the last is used, and gives only a lower limit if the rise is larger than the error. At 980 K it is 1.35 ± 0.15 mPa s, from 1 to 2 ps. At 1120 K it is 0.90 ± 0.10 mPa s, from 1 to 2 ps.

## Ion migration in Cs8Sr2Mn2HgPb3Br24, polymorph F2

Barriers to a vacancy's hops by the climbing-image nudged elastic band, and its diffusion by molecular dynamics, in a learned interatomic potential that is given the cell's charge. It asks whether any ion moves easily enough to conduct. Only single vacancies are followed. Interstitials, the cost of making a vacancy, its trapping by dopants, grain boundaries and electronic conduction are left out, and the nuclei are classical. Runs with vacancies were made only for Br, which needn't be the most mobile ion. One hop of Br was checked in DFT.

Polymorph F2 has several orderings. Only F2-1 was run, and it stands for orderings that have 65% of the weight at 300 K. No run is long enough for the orderings to come to equilibrium, so each keeps the one that it began with unless atoms are seen to move.

### The cell

The hops below are between the numbered atoms of the cell as the potential relaxed it.

Relaxed again in the learned potential, the cell has 40 atoms, with a = 7.958, b = 13.912 and c = 13.913 Å, α = 69.9°, β = 90.0° and γ = 90.0°. Its volume is 36.166 Å³ per atom, 1.2% less than in r²SCAN+rVV10. This is the smallest cell with its shortest edges, and all directions below refer to it.

(This table is printed above, under “Molecular dynamics of Cs8Sr2Mn2HgPb3Br24, polymorph F2”.)

### Hops of a Br vacancy

Taking out one Br ion leaves a cell of charge +1, by the nominal charges, and that was given to the potential. The box was 2×2×1 cells, with 160 sites and a width of 13.1 Å. All energies are differences at one charge. In P-1 the cell's 24 Br sites are of 12 kinds, with 107 distinct hops of up to 6.5 Å. The shortest, and any others needed to join the sites, were calculated, 48 in all. A longer hop, or a way through another element's sites, can be easier, so the barriers below are upper bounds in that respect.

For each hop both ends were relaxed, and a band of seven images between them was relaxed with its highest image climbing to the saddle, until no nudged force was over 0.03 eV/Å. Each band follows, with the moving ion's fractional coordinates. Energies are measured from the lowest point of all the bands, which is the vacancy's lowest form and can lie between two sites. A band can settle on a ridge or fail to converge, so those that failed, and those within 0.25 eV of the highest crossing, were tried twice more from other starts. The lowest is kept.

Hop 1 takes the ion from the site of atom 11 in cell [0 0 0] to that of atom 10. At the highest image its neighbours are Mn at 2.54, Cs at 3.56, Cs at 3.58, Br at 3.69, Br at 3.69, Pb at 4.02 Å. The tries that converged had saddles at 0.329, 0.328 and 0.335 eV.

| Path (Å) | x | y | z | Energy (eV) |
| --- | --- | --- | --- | --- |
| 0.00 | 0.731 | 0.651 | 0.381 | 0.254 |
| 0.63 | 0.724 | 0.667 | 0.393 | 0.243 |
| 1.26 | 0.713 | 0.688 | 0.402 | 0.253 |
| 1.88 | 0.692 | 0.716 | 0.408 | 0.293 |
| 2.50 | 0.659 | 0.751 | 0.410 | 0.328 |
| 3.02 | 0.628 | 0.781 | 0.409 | 0.269 |
| 3.54 | 0.594 | 0.809 | 0.404 | 0.186 |
| 4.07 | 0.570 | 0.824 | 0.397 | 0.165 |
| 4.60 | 0.551 | 0.834 | 0.391 | 0.172 |

Hop 2 takes the ion from the site of atom 25 in cell [0 0 0] to that of atom 11. At the highest image its neighbours are Mn at 2.54, Cs at 3.55, Cs at 3.57, Br at 3.71, Br at 3.71, Pb at 3.86 Å. The tries that converged had saddles at 0.339, 0.339 and 0.340 eV.

| Path (Å) | x | y | z | Energy (eV) |
| --- | --- | --- | --- | --- |
| 0.00 | 0.551 | 0.608 | 0.168 | 0.172 |
| 0.55 | 0.575 | 0.603 | 0.180 | 0.172 |
| 1.09 | 0.606 | 0.596 | 0.199 | 0.215 |
| 1.62 | 0.639 | 0.593 | 0.228 | 0.309 |
| 2.13 | 0.669 | 0.593 | 0.258 | 0.339 |
| 2.75 | 0.701 | 0.595 | 0.292 | 0.291 |
| 3.36 | 0.718 | 0.602 | 0.317 | 0.261 |
| 3.95 | 0.726 | 0.610 | 0.336 | 0.251 |
| 4.54 | 0.730 | 0.620 | 0.352 | 0.255 |

Hop 3 takes the ion from the site of atom 25 in cell [0 0 0] to that of atom 15. At the highest image its neighbours are Mn at 2.54, Cs at 3.56, Cs at 3.56, Br at 3.69, Br at 3.74, Pb at 3.94 Å. The tries that converged had saddles at 0.354, 0.355 and 0.356 eV.

| Path (Å) | x | y | z | Energy (eV) |
| --- | --- | --- | --- | --- |
| 0.00 | 0.453 | 0.604 | 0.173 | 0.192 |
| 0.66 | 0.423 | 0.595 | 0.192 | 0.204 |
| 1.30 | 0.383 | 0.589 | 0.224 | 0.298 |
| 1.94 | 0.346 | 0.589 | 0.260 | 0.354 |
| 2.44 | 0.318 | 0.591 | 0.288 | 0.316 |
| 2.94 | 0.297 | 0.596 | 0.312 | 0.274 |
| 3.44 | 0.285 | 0.603 | 0.329 | 0.255 |
| 3.96 | 0.277 | 0.611 | 0.343 | 0.248 |
| 4.48 | 0.274 | 0.619 | 0.355 | 0.258 |

Hop 4 takes the ion from the site of atom 15 in cell [0 0 0] to that of atom 11. At the highest image its neighbours are Mn at 2.53, Cs at 3.48, Cs at 3.49, Br at 3.65, Br at 3.68, Br at 4.00 Å. The tries that converged had saddles at 0.416, 0.412 and 0.419 eV.

| Path (Å) | x | y | z | Energy (eV) |
| --- | --- | --- | --- | --- |
| 0.00 | 0.293 | 0.620 | 0.381 | 0.173 |
| 0.61 | 0.326 | 0.610 | 0.392 | 0.193 |
| 1.21 | 0.370 | 0.600 | 0.402 | 0.247 |
| 1.82 | 0.432 | 0.594 | 0.409 | 0.344 |
| 2.44 | 0.504 | 0.592 | 0.412 | 0.412 |
| 3.09 | 0.581 | 0.595 | 0.410 | 0.354 |
| 3.75 | 0.642 | 0.603 | 0.402 | 0.272 |
| 4.41 | 0.685 | 0.613 | 0.391 | 0.220 |
| 5.08 | 0.719 | 0.624 | 0.379 | 0.193 |

Hop 5 takes the ion from the site of atom 15 in cell [0 0 0] to that of atom 10. At the highest image its neighbours are Mn at 2.54, Cs at 3.54, Cs at 3.56, Br at 3.68, Br at 3.74, Pb at 4.08 Å. The tries that converged had saddles at 0.370, 0.370 and 0.372 eV.

| Path (Å) | x | y | z | Energy (eV) |
| --- | --- | --- | --- | --- |
| 0.00 | 0.273 | 0.648 | 0.383 | 0.250 |
| 0.63 | 0.280 | 0.666 | 0.393 | 0.253 |
| 1.26 | 0.294 | 0.687 | 0.402 | 0.279 |
| 1.87 | 0.320 | 0.715 | 0.409 | 0.334 |
| 2.47 | 0.353 | 0.749 | 0.411 | 0.370 |
| 2.97 | 0.383 | 0.778 | 0.410 | 0.311 |
| 3.46 | 0.414 | 0.804 | 0.406 | 0.225 |
| 3.95 | 0.439 | 0.822 | 0.398 | 0.194 |
| 4.45 | 0.454 | 0.833 | 0.392 | 0.194 |

Hop 6 takes the ion from the site of atom 11 in cell [0 0 0] to that of atom 9. At the highest image its neighbours are Mn at 2.51, Cs at 3.50, Cs at 3.51, Br at 3.71, Br at 3.71, Hg at 3.76 Å. The tries that converged had saddles at 0.280, 0.282 and 0.283 eV.

| Path (Å) | x | y | z | Energy (eV) |
| --- | --- | --- | --- | --- |
| 0.00 | 0.759 | 0.649 | 0.354 | 0.003 |
| 0.60 | 0.777 | 0.664 | 0.339 | 0.021 |
| 1.20 | 0.795 | 0.684 | 0.319 | 0.061 |
| 1.81 | 0.807 | 0.713 | 0.289 | 0.148 |
| 2.41 | 0.808 | 0.749 | 0.253 | 0.257 |
| 3.01 | 0.801 | 0.784 | 0.218 | 0.280 |
| 3.62 | 0.788 | 0.813 | 0.188 | 0.245 |
| 4.21 | 0.772 | 0.836 | 0.165 | 0.201 |
| 4.80 | 0.755 | 0.853 | 0.147 | 0.172 |

Hop 7 takes the ion from the site of atom 15 in cell [0 0 0] to that of atom 5. At the highest image its neighbours are Mn at 2.51, Cs at 3.49, Cs at 3.50, Br at 3.71, Br at 3.73, Hg at 3.87 Å. The tries that converged had saddles at 0.304, 0.307 and 0.307 eV.

| Path (Å) | x | y | z | Energy (eV) |
| --- | --- | --- | --- | --- |
| 0.00 | 0.250 | 0.641 | 0.360 | 0.010 |
| 0.61 | 0.233 | 0.655 | 0.346 | 0.035 |
| 1.23 | 0.215 | 0.674 | 0.326 | 0.080 |
| 1.86 | 0.199 | 0.702 | 0.297 | 0.160 |
| 2.49 | 0.195 | 0.739 | 0.260 | 0.275 |
| 3.11 | 0.200 | 0.776 | 0.223 | 0.304 |
| 3.73 | 0.211 | 0.806 | 0.191 | 0.268 |
| 4.34 | 0.228 | 0.831 | 0.167 | 0.223 |
| 4.95 | 0.246 | 0.849 | 0.149 | 0.196 |

Hop 8 takes the ion from the site of atom 9 in cell [0 0 0] to that of atom 5. At the highest image its neighbours are Mn at 2.48, Cs at 3.46, Cs at 3.48, Br at 3.72, Br at 3.75, Br at 4.30 Å. The tries that converged had saddles at 0.177, 0.178 and 0.176 eV.

| Path (Å) | x | y | z | Energy (eV) |
| --- | --- | --- | --- | --- |
| 0.00 | 0.706 | 0.874 | 0.123 | 0.012 |
| 0.59 | 0.669 | 0.881 | 0.113 | 0.032 |
| 1.19 | 0.625 | 0.889 | 0.106 | 0.075 |
| 1.79 | 0.566 | 0.894 | 0.101 | 0.136 |
| 2.39 | 0.498 | 0.896 | 0.099 | 0.176 |
| 2.98 | 0.428 | 0.893 | 0.101 | 0.142 |
| 3.59 | 0.368 | 0.887 | 0.107 | 0.076 |
| 4.20 | 0.323 | 0.879 | 0.115 | 0.027 |
| 4.81 | 0.290 | 0.873 | 0.125 | 0.004 |

Hop 9 takes the ion from the site of atom 13 in cell [0 0 0] to that of atom 3. At the highest image its neighbours are Mn at 2.50, Cs at 3.54, Cs at 3.55, Br at 3.68, Br at 3.70, Br at 3.85 Å. The tries that converged had saddles at 0.322, 0.324 and 0.325 eV.

| Path (Å) | x | y | z | Energy (eV) |
| --- | --- | --- | --- | --- |
| 0.00 | 0.466 | 0.119 | 0.654 | 0.003 |
| 0.56 | 0.443 | 0.108 | 0.670 | 0.003 |
| 1.12 | 0.417 | 0.100 | 0.687 | 0.037 |
| 1.66 | 0.385 | 0.095 | 0.715 | 0.157 |
| 2.20 | 0.355 | 0.095 | 0.745 | 0.282 |
| 2.72 | 0.326 | 0.098 | 0.775 | 0.322 |
| 3.39 | 0.297 | 0.104 | 0.810 | 0.293 |
| 4.06 | 0.279 | 0.115 | 0.835 | 0.259 |
| 4.73 | 0.270 | 0.126 | 0.853 | 0.253 |

Hop 10 takes the ion from the site of atom 22 in cell [0 0 0] to that of atom 3. At the highest image its neighbours are Mn at 2.50, Cs at 3.54, Cs at 3.55, Br at 3.69, Br at 3.70, Br at 3.87 Å. The tries that converged had saddles at 0.318, 0.319 and 0.322 eV.

| Path (Å) | x | y | z | Energy (eV) |
| --- | --- | --- | --- | --- |
| 0.00 | 0.463 | 0.352 | 0.876 | 0.004 |
| 0.59 | 0.443 | 0.335 | 0.889 | 0.001 |
| 1.16 | 0.419 | 0.317 | 0.899 | 0.030 |
| 1.72 | 0.388 | 0.289 | 0.905 | 0.141 |
| 2.26 | 0.357 | 0.259 | 0.905 | 0.271 |
| 2.80 | 0.328 | 0.228 | 0.903 | 0.318 |
| 3.46 | 0.299 | 0.193 | 0.897 | 0.290 |
| 4.13 | 0.281 | 0.168 | 0.886 | 0.259 |
| 4.80 | 0.270 | 0.149 | 0.875 | 0.252 |

Hop 11 takes the ion from the site of atom 24 in cell [−1 0 −1] to that of atom 6. At the highest image its neighbours are Cs at 3.56, Cs at 3.56, Sr at 3.59, Sr at 3.67, Pb at 3.71, Pb at 3.86 Å. The tries that converged had saddles at 0.444, 0.444 and 0.440 eV.

| Path (Å) | x | y | z | Energy (eV) |
| --- | --- | --- | --- | --- |
| 0.00 | -0.126 | 0.561 | -0.060 | 0.242 |
| 0.50 | -0.107 | 0.552 | -0.050 | 0.244 |
| 1.00 | -0.082 | 0.539 | -0.037 | 0.287 |
| 1.52 | -0.049 | 0.521 | -0.020 | 0.369 |
| 2.04 | -0.004 | 0.504 | -0.004 | 0.440 |
| 2.57 | 0.043 | 0.488 | 0.012 | 0.392 |
| 3.10 | 0.075 | 0.468 | 0.032 | 0.304 |
| 3.65 | 0.103 | 0.451 | 0.048 | 0.249 |
| 4.21 | 0.125 | 0.440 | 0.060 | 0.242 |

Hop 12 takes the ion from the site of atom 10 in cell [0 0 0] to that of atom 5. At the highest image its neighbours are Mn at 2.50, Cs at 3.53, Cs at 3.54, Br at 3.68, Br at 3.71, Br at 3.87 Å. The tries that converged had saddles at 0.330, 0.332 and 0.334 eV.

| Path (Å) | x | y | z | Energy (eV) |
| --- | --- | --- | --- | --- |
| 0.00 | 0.455 | 0.881 | 0.344 | 0.010 |
| 0.68 | 0.429 | 0.892 | 0.326 | 0.017 |
| 1.35 | 0.394 | 0.901 | 0.300 | 0.103 |
| 2.02 | 0.356 | 0.902 | 0.264 | 0.274 |
| 2.67 | 0.320 | 0.898 | 0.226 | 0.330 |
| 3.22 | 0.296 | 0.893 | 0.197 | 0.305 |
| 3.76 | 0.283 | 0.886 | 0.174 | 0.274 |
| 4.29 | 0.277 | 0.878 | 0.158 | 0.251 |
| 4.83 | 0.269 | 0.872 | 0.147 | 0.250 |

Hop 13 takes the ion from the site of atom 23 in cell [0 0 0] to that of atom 22. At the highest image its neighbours are Mn at 2.50, Cs at 3.53, Cs at 3.54, Br at 3.67, Br at 3.71, Br at 3.89 Å. The tries that converged had saddles at 0.326, 0.330 and 0.328 eV.

| Path (Å) | x | y | z | Energy (eV) |
| --- | --- | --- | --- | --- |
| 0.00 | 0.732 | 0.150 | 0.873 | 0.251 |
| 0.68 | 0.723 | 0.168 | 0.885 | 0.263 |
| 1.36 | 0.707 | 0.194 | 0.895 | 0.297 |
| 2.04 | 0.677 | 0.230 | 0.901 | 0.326 |
| 2.57 | 0.649 | 0.261 | 0.903 | 0.282 |
| 3.10 | 0.618 | 0.291 | 0.903 | 0.154 |
| 3.65 | 0.586 | 0.318 | 0.897 | 0.043 |
| 4.22 | 0.562 | 0.336 | 0.887 | 0.012 |
| 4.79 | 0.538 | 0.352 | 0.876 | 0.014 |

Hop 14 takes the ion from the site of atom 26 in cell [0 0 0] to that of atom 8. At the highest image its neighbours are Sr at 3.54, Cs at 3.57, Cs at 3.58, Sr at 3.67, Pb at 3.76, Pb at 3.81 Å. The tries that converged had saddles at 0.433, 0.432 and 0.433 eV.

| Path (Å) | x | y | z | Energy (eV) |
| --- | --- | --- | --- | --- |
| 0.00 | 0.622 | 0.310 | 0.184 | 0.250 |
| 0.52 | 0.603 | 0.301 | 0.195 | 0.253 |
| 1.03 | 0.574 | 0.289 | 0.208 | 0.295 |
| 1.56 | 0.538 | 0.274 | 0.224 | 0.371 |
| 2.11 | 0.498 | 0.252 | 0.246 | 0.432 |
| 2.63 | 0.465 | 0.228 | 0.269 | 0.384 |
| 3.17 | 0.429 | 0.211 | 0.287 | 0.300 |
| 3.72 | 0.400 | 0.197 | 0.300 | 0.250 |
| 4.28 | 0.379 | 0.185 | 0.311 | 0.247 |

Hop 15 takes the ion from the site of atom 18 in cell [1 −1 0] to that of atom 12. At the highest image its neighbours are Cs at 3.54, Cs at 3.55, Sr at 3.61, Sr at 3.65, Pb at 3.71, Pb at 3.86 Å. The tries that converged had saddles at 0.437, 0.436 and 0.437 eV.

| Path (Å) | x | y | z | Energy (eV) |
| --- | --- | --- | --- | --- |
| 0.00 | 1.124 | -0.060 | 0.560 | 0.241 |
| 0.55 | 1.104 | -0.049 | 0.550 | 0.245 |
| 1.09 | 1.077 | -0.032 | 0.533 | 0.296 |
| 1.63 | 1.045 | -0.012 | 0.513 | 0.383 |
| 2.17 | 0.998 | 0.004 | 0.496 | 0.436 |
| 2.68 | 0.951 | 0.020 | 0.481 | 0.368 |
| 3.20 | 0.919 | 0.036 | 0.463 | 0.288 |
| 3.71 | 0.895 | 0.050 | 0.449 | 0.244 |
| 4.23 | 0.875 | 0.060 | 0.440 | 0.241 |

Hop 16 takes the ion from the site of atom 19 in cell [1 0 −1] to that of atom 9. At the highest image its neighbours are Hg at 2.50, Cs at 3.55, Cs at 3.56, Br at 3.89, Br at 3.89, Br at 3.91 Å. The tries that converged had saddles at 0.163, 0.160 and 0.158 eV.

| Path (Å) | x | y | z | Energy (eV) |
| --- | --- | --- | --- | --- |
| 0.00 | 0.942 | 0.867 | -0.079 | 0.001 |
| 0.41 | 0.928 | 0.861 | -0.070 | 0.002 |
| 0.82 | 0.915 | 0.855 | -0.063 | 0.011 |
| 1.23 | 0.894 | 0.849 | -0.049 | 0.032 |
| 1.64 | 0.866 | 0.845 | -0.027 | 0.082 |
| 2.04 | 0.840 | 0.845 | -0.004 | 0.138 |
| 2.45 | 0.818 | 0.847 | 0.020 | 0.158 |
| 3.04 | 0.793 | 0.853 | 0.052 | 0.138 |
| 3.65 | 0.782 | 0.862 | 0.075 | 0.133 |

Hop 17 takes the ion from the site of atom 9 in cell [0 −1 0] to that of atom 4. At the highest image its neighbours are Hg at 2.50, Cs at 3.56, Cs at 3.58, Br at 3.87, Br at 3.91, Br at 3.92 Å. The tries that converged had saddles at 0.157, 0.155 and 0.154 eV.

| Path (Å) | x | y | z | Energy (eV) |
| --- | --- | --- | --- | --- |
| 0.00 | 0.780 | -0.075 | 0.139 | 0.132 |
| 0.65 | 0.791 | -0.052 | 0.150 | 0.135 |
| 1.30 | 0.818 | -0.018 | 0.157 | 0.154 |
| 1.68 | 0.839 | 0.005 | 0.158 | 0.131 |
| 2.06 | 0.863 | 0.028 | 0.158 | 0.077 |
| 2.46 | 0.891 | 0.049 | 0.153 | 0.031 |
| 2.88 | 0.911 | 0.062 | 0.147 | 0.010 |
| 3.31 | 0.926 | 0.070 | 0.141 | 0.000 |
| 3.76 | 0.942 | 0.078 | 0.134 | 0.002 |

Hop 18 takes the ion from the site of atom 5 in cell [1 −1 0] to that of atom 4. At the highest image its neighbours are Hg at 2.74, Mn at 2.90, Cs at 3.71, Cs at 3.75, Br at 3.79, Br at 3.83 Å. The tries that converged had saddles at 0.314, 0.313 and 0.313 eV.

| Path (Å) | x | y | z | Energy (eV) |
| --- | --- | --- | --- | --- |
| 0.00 | 1.264 | -0.130 | 0.144 | 0.131 |
| 0.69 | 1.256 | -0.119 | 0.145 | 0.180 |
| 1.38 | 1.237 | -0.104 | 0.140 | 0.313 |
| 2.15 | 1.217 | -0.086 | 0.138 | 0.174 |
| 2.92 | 1.204 | -0.064 | 0.151 | 0.142 |
| 3.69 | 1.171 | -0.024 | 0.160 | 0.172 |
| 4.44 | 1.127 | 0.022 | 0.160 | 0.102 |
| 5.19 | 1.085 | 0.056 | 0.149 | 0.025 |
| 5.94 | 1.055 | 0.074 | 0.137 | 0.012 |

Hop 19 takes the ion from the site of atom 23 in cell [0 0 −1] to that of atom 4. At the highest image its neighbours are Hg at 2.76, Mn at 2.88, Cs at 3.72, Cs at 3.73, Br at 3.77, Br at 3.83 Å. The tries that converged had saddles at 0.312, 0.315 and 0.313 eV.

| Path (Å) | x | y | z | Energy (eV) |
| --- | --- | --- | --- | --- |
| 0.00 | 0.734 | 0.143 | -0.129 | 0.133 |
| 0.63 | 0.742 | 0.145 | -0.118 | 0.186 |
| 1.27 | 0.760 | 0.140 | -0.104 | 0.312 |
| 2.04 | 0.781 | 0.137 | -0.085 | 0.178 |
| 2.82 | 0.791 | 0.148 | -0.064 | 0.136 |
| 3.61 | 0.824 | 0.158 | -0.024 | 0.158 |
| 4.38 | 0.869 | 0.159 | 0.021 | 0.088 |
| 5.14 | 0.915 | 0.148 | 0.057 | 0.015 |
| 5.89 | 0.946 | 0.135 | 0.076 | 0.013 |

Hop 20 takes the ion from the site of atom 7 in cell [0 0 0] to that of atom 6. At the highest image its neighbours are Pb at 2.82, Cs at 3.45, Cs at 3.60, Br at 3.84, Sr at 3.88, Br at 3.90 Å. The tries that converged had saddles at 0.601, 0.600 and 0.598 eV.

| Path (Å) | x | y | z | Energy (eV) |
| --- | --- | --- | --- | --- |
| 0.00 | 0.015 | 0.391 | 0.349 | 0.242 |
| 0.66 | 0.049 | 0.404 | 0.329 | 0.256 |
| 1.31 | 0.086 | 0.416 | 0.305 | 0.332 |
| 1.95 | 0.126 | 0.425 | 0.270 | 0.500 |
| 2.59 | 0.162 | 0.430 | 0.232 | 0.598 |
| 3.28 | 0.193 | 0.433 | 0.190 | 0.516 |
| 3.97 | 0.196 | 0.432 | 0.158 | 0.469 |
| 4.64 | 0.182 | 0.427 | 0.124 | 0.448 |
| 5.32 | 0.166 | 0.421 | 0.094 | 0.429 |

Hop 21 takes the ion from the site of atom 18 in cell [1 0 0] to that of atom 16. At the highest image its neighbours are Pb at 2.82, Cs at 3.46, Cs at 3.59, Br at 3.87, Br at 3.92, Sr at 3.92 Å. The tries that converged had saddles at 0.594, 0.597 and 0.597 eV.

| Path (Å) | x | y | z | Energy (eV) |
| --- | --- | --- | --- | --- |
| 0.00 | 1.168 | 0.904 | 0.578 | 0.429 |
| 0.70 | 1.184 | 0.873 | 0.571 | 0.438 |
| 1.40 | 1.198 | 0.839 | 0.567 | 0.456 |
| 2.09 | 1.193 | 0.807 | 0.567 | 0.512 |
| 2.78 | 1.161 | 0.765 | 0.571 | 0.594 |
| 3.43 | 1.123 | 0.726 | 0.576 | 0.481 |
| 4.08 | 1.083 | 0.691 | 0.585 | 0.320 |
| 4.73 | 1.046 | 0.668 | 0.597 | 0.251 |
| 5.38 | 1.016 | 0.648 | 0.612 | 0.242 |

Hop 22 takes the ion from the site of atom 8 in cell [0 0 0] to that of atom 7. At the highest image its neighbours are Pb at 2.82, Cs at 3.45, Cs at 3.60, Br at 3.84, Br at 3.90, Sr at 3.92 Å. The tries that converged had saddles at 0.611, 0.610 and 0.612 eV.

| Path (Å) | x | y | z | Energy (eV) |
| --- | --- | --- | --- | --- |
| 0.00 | 0.328 | 0.172 | 0.340 | 0.426 |
| 0.72 | 0.302 | 0.185 | 0.368 | 0.455 |
| 1.43 | 0.270 | 0.198 | 0.395 | 0.485 |
| 2.14 | 0.238 | 0.216 | 0.410 | 0.536 |
| 2.84 | 0.191 | 0.251 | 0.414 | 0.610 |
| 3.51 | 0.146 | 0.288 | 0.412 | 0.487 |
| 4.16 | 0.100 | 0.321 | 0.404 | 0.326 |
| 4.82 | 0.062 | 0.345 | 0.390 | 0.260 |
| 5.48 | 0.027 | 0.364 | 0.376 | 0.252 |

Hop 23 takes the ion from the site of atom 20 in cell [1 0 0] to that of atom 16. At the highest image its neighbours are Pb at 2.82, Cs at 3.45, Cs at 3.60, Br at 3.84, Br at 3.91, Sr at 3.94 Å. The tries that converged had saddles at 0.605, 0.609 and 0.605 eV.

| Path (Å) | x | y | z | Energy (eV) |
| --- | --- | --- | --- | --- |
| 0.00 | 1.328 | 0.662 | 0.830 | 0.428 |
| 0.73 | 1.305 | 0.637 | 0.817 | 0.448 |
| 1.46 | 1.274 | 0.609 | 0.803 | 0.469 |
| 2.20 | 1.238 | 0.591 | 0.783 | 0.521 |
| 2.93 | 1.190 | 0.587 | 0.747 | 0.605 |
| 3.55 | 1.148 | 0.589 | 0.713 | 0.498 |
| 4.17 | 1.104 | 0.596 | 0.682 | 0.338 |
| 4.80 | 1.068 | 0.609 | 0.657 | 0.263 |
| 5.44 | 1.033 | 0.623 | 0.637 | 0.246 |

Hop 24 takes the ion from the site of atom 17 in cell [1 0 0] to that of atom 16. At the highest image its neighbours are Pb at 2.78, Cs at 3.48, Cs at 3.50, Br at 3.80, Br at 4.03, Mn at 4.08 Å. The tries that converged had saddles at 0.712, 0.711 and 0.708 eV.

| Path (Å) | x | y | z | Energy (eV) |
| --- | --- | --- | --- | --- |
| 0.00 | 1.258 | 0.378 | 0.638 | 0.427 |
| 0.85 | 1.251 | 0.396 | 0.654 | 0.447 |
| 1.71 | 1.225 | 0.434 | 0.670 | 0.602 |
| 2.56 | 1.182 | 0.482 | 0.678 | 0.708 |
| 3.24 | 1.143 | 0.521 | 0.680 | 0.602 |
| 3.91 | 1.106 | 0.555 | 0.677 | 0.382 |
| 4.56 | 1.071 | 0.581 | 0.667 | 0.242 |
| 5.20 | 1.043 | 0.599 | 0.655 | 0.182 |
| 5.83 | 1.018 | 0.615 | 0.641 | 0.173 |

Hop 25 takes the ion from the site of atom 23 in cell [−1 0 0] to that of atom 3. At the highest image its neighbours are Hg at 2.55, Cs at 3.49, Cs at 3.51, Br at 3.76, Br at 3.80, Br at 4.00 Å. The tries that converged had saddles at 0.544, 0.544 and 0.543 eV.

| Path (Å) | x | y | z | Energy (eV) |
| --- | --- | --- | --- | --- |
| 0.00 | -0.258 | 0.135 | 0.865 | 0.003 |
| 0.79 | -0.220 | 0.143 | 0.856 | 0.070 |
| 1.57 | -0.161 | 0.146 | 0.851 | 0.285 |
| 2.34 | -0.084 | 0.143 | 0.854 | 0.464 |
| 3.12 | 0.008 | 0.145 | 0.851 | 0.543 |
| 3.91 | 0.100 | 0.140 | 0.856 | 0.464 |
| 4.70 | 0.174 | 0.143 | 0.853 | 0.288 |
| 5.48 | 0.231 | 0.140 | 0.858 | 0.075 |
| 6.26 | 0.262 | 0.135 | 0.865 | 0.015 |

Hop 26 takes the ion from the site of atom 21 in cell [0 0 0] to that of atom 11. At the highest image its neighbours are Pb at 2.77, Cs at 3.44, Cs at 3.45, Br at 3.82, Br at 3.92, Br at 4.00 Å. The tries that converged had saddles at 0.717, 0.714 and 0.714 eV.

| Path (Å) | x | y | z | Energy (eV) |
| --- | --- | --- | --- | --- |
| 0.00 | 0.723 | 0.378 | 0.624 | 0.173 |
| 0.71 | 0.698 | 0.398 | 0.607 | 0.214 |
| 1.42 | 0.675 | 0.429 | 0.577 | 0.393 |
| 2.12 | 0.665 | 0.467 | 0.539 | 0.616 |
| 2.81 | 0.661 | 0.507 | 0.498 | 0.714 |
| 3.48 | 0.668 | 0.547 | 0.458 | 0.627 |
| 4.16 | 0.680 | 0.582 | 0.421 | 0.409 |
| 4.82 | 0.703 | 0.609 | 0.394 | 0.244 |
| 5.47 | 0.726 | 0.625 | 0.375 | 0.195 |

Hop 27 takes the ion from the site of atom 16 in cell [−1 0 0] to that of atom 15. At the highest image its neighbours are Pb at 2.79, Cs at 3.49, Cs at 3.50, Br at 3.85, Br at 4.02, Mn at 4.06 Å. The tries that converged had saddles at 0.670, 0.674 and 0.673 eV.

| Path (Å) | x | y | z | Energy (eV) |
| --- | --- | --- | --- | --- |
| 0.00 | 0.029 | 0.638 | 0.618 | 0.196 |
| 0.90 | 0.067 | 0.654 | 0.597 | 0.228 |
| 1.82 | 0.109 | 0.668 | 0.569 | 0.386 |
| 2.73 | 0.146 | 0.673 | 0.538 | 0.559 |
| 3.65 | 0.202 | 0.673 | 0.486 | 0.670 |
| 4.40 | 0.239 | 0.666 | 0.443 | 0.592 |
| 5.16 | 0.264 | 0.656 | 0.406 | 0.449 |
| 5.92 | 0.263 | 0.648 | 0.389 | 0.432 |
| 6.68 | 0.261 | 0.639 | 0.374 | 0.426 |

Hop 28 takes the ion from the site of atom 21 in cell [0 0 0] to that of atom 16. At the highest image its neighbours are Pb at 2.79, Cs at 3.50, Cs at 3.50, Br at 3.88, Br at 4.08, Br at 4.09 Å. The tries that converged had saddles at 0.696, 0.699 and 0.699 eV.

| Path (Å) | x | y | z | Energy (eV) |
| --- | --- | --- | --- | --- |
| 0.00 | 0.736 | 0.379 | 0.635 | 0.427 |
| 0.92 | 0.738 | 0.399 | 0.650 | 0.444 |
| 1.83 | 0.760 | 0.439 | 0.664 | 0.592 |
| 2.74 | 0.804 | 0.492 | 0.672 | 0.696 |
| 3.42 | 0.843 | 0.532 | 0.673 | 0.592 |
| 4.09 | 0.882 | 0.566 | 0.668 | 0.394 |
| 4.76 | 0.918 | 0.589 | 0.659 | 0.269 |
| 5.41 | 0.947 | 0.605 | 0.649 | 0.209 |
| 6.05 | 0.978 | 0.619 | 0.637 | 0.192 |

Hop 29 takes the ion from the site of atom 17 in cell [0 0 0] to that of atom 7. At the highest image its neighbours are Pb at 2.79, Cs at 3.50, Cs at 3.51, Br at 3.78, Mn at 4.03, Br at 4.05 Å. The tries that converged had saddles at 0.737, 0.736 and 0.738 eV.

| Path (Å) | x | y | z | Energy (eV) |
| --- | --- | --- | --- | --- |
| 0.00 | 0.256 | 0.358 | 0.627 | 0.429 |
| 0.67 | 0.253 | 0.345 | 0.615 | 0.436 |
| 1.33 | 0.247 | 0.333 | 0.594 | 0.506 |
| 1.98 | 0.223 | 0.326 | 0.558 | 0.663 |
| 2.63 | 0.190 | 0.320 | 0.521 | 0.736 |
| 3.46 | 0.143 | 0.318 | 0.474 | 0.588 |
| 4.28 | 0.094 | 0.325 | 0.434 | 0.312 |
| 5.09 | 0.052 | 0.340 | 0.408 | 0.198 |
| 5.89 | 0.013 | 0.361 | 0.383 | 0.173 |

Hop 30 takes the ion from the site of atom 12 in cell [−1 0 0] to that of atom 8. At the highest image its neighbours are Pb at 2.88, Br at 3.49, Cs at 3.56, Cs at 3.58, Sr at 3.82, Br at 3.93 Å.

| Path (Å) | x | y | z | Energy (eV) |
| --- | --- | --- | --- | --- |
| 0.00 | -0.176 | 0.090 | 0.407 | 0.249 |
| 0.79 | -0.135 | 0.085 | 0.413 | 0.306 |
| 1.58 | -0.058 | 0.082 | 0.415 | 0.626 |
| 2.36 | 0.031 | 0.086 | 0.411 | 0.860 |
| 3.14 | 0.121 | 0.095 | 0.402 | 0.713 |
| 3.93 | 0.190 | 0.113 | 0.382 | 0.577 |
| 4.72 | 0.253 | 0.134 | 0.358 | 0.431 |
| 5.52 | 0.307 | 0.156 | 0.338 | 0.289 |
| 6.31 | 0.338 | 0.169 | 0.326 | 0.242 |

Hop 31 takes the ion from the site of atom 24 in cell [−1 0 0] to that of atom 20. At the highest image its neighbours are Pb at 2.94, Cs at 3.54, Cs at 3.62, Br at 3.64, Sr at 3.73, Br at 4.01 Å.

| Path (Å) | x | y | z | Energy (eV) |
| --- | --- | --- | --- | --- |
| 0.00 | -0.176 | 0.593 | 0.910 | 0.247 |
| 0.92 | -0.137 | 0.585 | 0.917 | 0.308 |
| 1.84 | -0.077 | 0.577 | 0.927 | 0.526 |
| 2.75 | 0.025 | 0.579 | 0.927 | 0.793 |
| 3.64 | 0.122 | 0.592 | 0.916 | 0.666 |
| 4.52 | 0.183 | 0.615 | 0.895 | 0.597 |
| 5.40 | 0.246 | 0.641 | 0.872 | 0.460 |
| 6.28 | 0.303 | 0.663 | 0.847 | 0.300 |
| 7.15 | 0.339 | 0.676 | 0.834 | 0.242 |

Hop 32 takes the ion from the site of atom 26 in cell [0 0 0] to that of atom 12. At the highest image its neighbours are Pb at 2.96, Cs at 3.56, Br at 3.61, Cs at 3.66, Sr at 3.69, Br at 3.99 Å.

| Path (Å) | x | y | z | Energy (eV) |
| --- | --- | --- | --- | --- |
| 0.00 | 0.682 | 0.331 | 0.161 | 0.242 |
| 0.92 | 0.662 | 0.316 | 0.182 | 0.303 |
| 1.84 | 0.642 | 0.288 | 0.214 | 0.505 |
| 2.75 | 0.644 | 0.238 | 0.265 | 0.773 |
| 3.63 | 0.669 | 0.193 | 0.312 | 0.654 |
| 4.50 | 0.713 | 0.161 | 0.344 | 0.583 |
| 5.36 | 0.764 | 0.130 | 0.375 | 0.466 |
| 6.23 | 0.811 | 0.100 | 0.400 | 0.313 |
| 7.08 | 0.842 | 0.082 | 0.417 | 0.247 |

Hop 33 takes the ion from the site of atom 24 in cell [0 0 0] to that of atom 14. At the highest image its neighbours are Pb at 2.96, Cs at 3.55, Br at 3.60, Cs at 3.66, Sr at 3.70, Br at 4.01 Å.

| Path (Å) | x | y | z | Energy (eV) |
| --- | --- | --- | --- | --- |
| 0.00 | 0.841 | 0.584 | 0.918 | 0.250 |
| 0.84 | 0.812 | 0.603 | 0.902 | 0.311 |
| 1.69 | 0.766 | 0.630 | 0.875 | 0.460 |
| 2.55 | 0.716 | 0.658 | 0.842 | 0.583 |
| 3.42 | 0.673 | 0.687 | 0.808 | 0.658 |
| 4.29 | 0.648 | 0.734 | 0.762 | 0.780 |
| 5.18 | 0.645 | 0.784 | 0.713 | 0.525 |
| 6.06 | 0.663 | 0.817 | 0.684 | 0.304 |
| 6.94 | 0.682 | 0.838 | 0.668 | 0.242 |

Hop 34 takes the ion from the site of atom 21 in cell [−1 0 0] to that of atom 17. At the highest image its neighbours are Pb at 2.75, Cs at 3.42, Cs at 3.44, Br at 3.90, Br at 3.92, Br at 3.97 Å. The tries that converged had saddles at 0.718, 0.716 and 0.715 eV.

| Path (Å) | x | y | z | Energy (eV) |
| --- | --- | --- | --- | --- |
| 0.00 | -0.257 | 0.367 | 0.635 | 0.167 |
| 0.75 | -0.225 | 0.358 | 0.646 | 0.210 |
| 1.50 | -0.169 | 0.346 | 0.658 | 0.382 |
| 2.24 | -0.090 | 0.341 | 0.664 | 0.619 |
| 2.98 | -0.003 | 0.337 | 0.667 | 0.715 |
| 3.75 | 0.088 | 0.339 | 0.664 | 0.599 |
| 4.53 | 0.168 | 0.345 | 0.658 | 0.359 |
| 5.30 | 0.222 | 0.357 | 0.644 | 0.219 |
| 6.07 | 0.253 | 0.365 | 0.634 | 0.197 |

Hop 35 takes the ion from the site of atom 18 in cell [0 0 0] to that of atom 14. At the highest image its neighbours are Sr at 2.90, Cs at 3.53, Cs at 3.57, Br at 3.58, Pb at 3.67, Br at 4.08 Å. The tries that converged had saddles at 0.552, 0.545 and 0.551 eV.

| Path (Å) | x | y | z | Energy (eV) |
| --- | --- | --- | --- | --- |
| 0.00 | 0.172 | 0.917 | 0.585 | 0.247 |
| 0.79 | 0.202 | 0.910 | 0.600 | 0.292 |
| 1.57 | 0.251 | 0.895 | 0.622 | 0.391 |
| 2.37 | 0.310 | 0.869 | 0.639 | 0.471 |
| 3.18 | 0.368 | 0.846 | 0.654 | 0.500 |
| 4.00 | 0.452 | 0.829 | 0.669 | 0.545 |
| 4.79 | 0.543 | 0.826 | 0.674 | 0.449 |
| 5.58 | 0.615 | 0.830 | 0.672 | 0.283 |
| 6.37 | 0.653 | 0.836 | 0.670 | 0.243 |

Hop 36 takes the ion from the site of atom 26 in cell [0 0 0] to that of atom 6. At the highest image its neighbours are Sr at 2.89, Cs at 3.54, Br at 3.54, Cs at 3.55, Pb at 3.72, Br at 4.09 Å. The tries that converged had saddles at 0.588, 0.592 and 0.594 eV.

| Path (Å) | x | y | z | Energy (eV) |
| --- | --- | --- | --- | --- |
| 0.00 | 0.653 | 0.329 | 0.163 | 0.244 |
| 0.74 | 0.613 | 0.325 | 0.167 | 0.290 |
| 1.48 | 0.540 | 0.325 | 0.169 | 0.479 |
| 2.23 | 0.454 | 0.330 | 0.164 | 0.588 |
| 2.98 | 0.373 | 0.342 | 0.150 | 0.529 |
| 3.72 | 0.312 | 0.358 | 0.129 | 0.475 |
| 4.46 | 0.255 | 0.378 | 0.108 | 0.399 |
| 5.19 | 0.208 | 0.400 | 0.095 | 0.304 |
| 5.92 | 0.175 | 0.414 | 0.085 | 0.251 |

Hop 37 takes the ion from the site of atom 20 in cell [0 0 −1] to that of atom 6. At the highest image its neighbours are Sr at 2.88, Br at 3.51, Cs at 3.53, Cs at 3.57, Pb at 3.73, Br at 4.04 Å. The tries that converged had saddles at 0.602, 0.595 and 0.597 eV.

| Path (Å) | x | y | z | Energy (eV) |
| --- | --- | --- | --- | --- |
| 0.00 | 0.331 | 0.668 | -0.157 | 0.243 |
| 0.71 | 0.305 | 0.649 | -0.144 | 0.288 |
| 1.41 | 0.268 | 0.622 | -0.122 | 0.389 |
| 2.12 | 0.229 | 0.594 | -0.094 | 0.476 |
| 2.83 | 0.193 | 0.562 | -0.063 | 0.537 |
| 3.55 | 0.167 | 0.522 | -0.024 | 0.595 |
| 4.24 | 0.156 | 0.481 | 0.016 | 0.492 |
| 4.93 | 0.155 | 0.445 | 0.053 | 0.303 |
| 5.63 | 0.165 | 0.424 | 0.075 | 0.247 |

Hop 38 takes the ion from the site of atom 18 in cell [0 −1 0] to that of atom 8. At the highest image its neighbours are Sr at 2.91, Pb at 3.53, Cs at 3.55, Br at 3.60, Cs at 3.61, Br at 4.09 Å. The tries that converged had saddles at 0.527, 0.584 and 0.524 eV.

| Path (Å) | x | y | z | Energy (eV) |
| --- | --- | --- | --- | --- |
| 0.00 | 0.165 | -0.075 | 0.576 | 0.250 |
| 0.87 | 0.153 | -0.055 | 0.559 | 0.294 |
| 1.74 | 0.144 | -0.018 | 0.524 | 0.439 |
| 2.60 | 0.154 | 0.033 | 0.474 | 0.524 |
| 3.42 | 0.188 | 0.069 | 0.437 | 0.503 |
| 4.22 | 0.224 | 0.093 | 0.409 | 0.478 |
| 5.00 | 0.267 | 0.118 | 0.375 | 0.392 |
| 5.78 | 0.306 | 0.143 | 0.349 | 0.285 |
| 6.55 | 0.332 | 0.160 | 0.334 | 0.242 |

Hop 39 takes the ion from the site of atom 5 in cell [0 −1 1] to that of atom 3. At the highest image its neighbours are Hg at 2.54, Cs at 3.48, Cs at 3.48, Br at 3.78, Br at 3.78, Br at 4.05 Å. The tries that converged had saddles at 0.567, 0.562 and 0.559 eV.

| Path (Å) | x | y | z | Energy (eV) |
| --- | --- | --- | --- | --- |
| 0.00 | 0.267 | -0.133 | 1.132 | 0.001 |
| 0.82 | 0.278 | -0.119 | 1.115 | 0.069 |
| 1.64 | 0.290 | -0.091 | 1.085 | 0.287 |
| 2.45 | 0.285 | -0.053 | 1.046 | 0.472 |
| 3.25 | 0.294 | -0.007 | 0.999 | 0.559 |
| 4.04 | 0.287 | 0.040 | 0.953 | 0.469 |
| 4.83 | 0.292 | 0.079 | 0.914 | 0.291 |
| 5.63 | 0.283 | 0.110 | 0.885 | 0.077 |
| 6.43 | 0.266 | 0.130 | 0.869 | 0.015 |

Hop 40 takes the ion from the site of atom 10 in cell [0 −1 0] to that of atom 8. At the highest image its neighbours are Sr at 2.88, Cs at 3.41, Cs at 3.52, Br at 3.84, Br at 3.96, Mn at 3.97 Å. The tries that converged had saddles at 0.485, 0.485 and 0.487 eV.

| Path (Å) | x | y | z | Energy (eV) |
| --- | --- | --- | --- | --- |
| 0.00 | 0.483 | -0.114 | 0.356 | 0.250 |
| 0.68 | 0.453 | -0.093 | 0.341 | 0.267 |
| 1.36 | 0.412 | -0.058 | 0.329 | 0.404 |
| 2.04 | 0.370 | -0.018 | 0.321 | 0.485 |
| 2.65 | 0.334 | 0.020 | 0.317 | 0.421 |
| 3.27 | 0.308 | 0.058 | 0.315 | 0.290 |
| 3.90 | 0.304 | 0.089 | 0.316 | 0.244 |
| 4.54 | 0.318 | 0.121 | 0.320 | 0.245 |
| 5.18 | 0.332 | 0.148 | 0.325 | 0.251 |

Hop 41 takes the ion from the site of atom 26 in cell [0 0 1] to that of atom 22. At the highest image its neighbours are Sr at 2.88, Cs at 3.40, Cs at 3.50, Br at 3.85, Br at 3.95, Mn at 3.99 Å. The tries that converged had saddles at 0.483, 0.482 and 0.483 eV.

| Path (Å) | x | y | z | Energy (eV) |
| --- | --- | --- | --- | --- |
| 0.00 | 0.668 | 0.324 | 1.147 | 0.253 |
| 0.78 | 0.689 | 0.318 | 1.111 | 0.248 |
| 1.54 | 0.698 | 0.316 | 1.076 | 0.260 |
| 2.31 | 0.676 | 0.317 | 1.032 | 0.382 |
| 3.08 | 0.631 | 0.323 | 0.985 | 0.482 |
| 3.62 | 0.598 | 0.329 | 0.953 | 0.431 |
| 4.17 | 0.565 | 0.336 | 0.923 | 0.310 |
| 4.70 | 0.534 | 0.347 | 0.901 | 0.248 |
| 5.20 | 0.517 | 0.357 | 0.888 | 0.247 |

Hop 42 takes the ion from the site of atom 25 in cell [0 0 1] to that of atom 24. At the highest image its neighbours are Sr at 2.88, Cs at 3.40, Cs at 3.53, Br at 3.84, Br at 3.90, Mn at 4.05 Å. The tries that converged had saddles at 0.494, 0.492 and 0.493 eV.

| Path (Å) | x | y | z | Energy (eV) |
| --- | --- | --- | --- | --- |
| 0.00 | 0.535 | 0.632 | 1.125 | 0.242 |
| 0.73 | 0.569 | 0.647 | 1.104 | 0.267 |
| 1.44 | 0.616 | 0.657 | 1.068 | 0.419 |
| 2.14 | 0.665 | 0.662 | 1.028 | 0.492 |
| 2.77 | 0.707 | 0.664 | 0.993 | 0.412 |
| 3.40 | 0.748 | 0.657 | 0.962 | 0.290 |
| 4.03 | 0.778 | 0.642 | 0.948 | 0.256 |
| 4.68 | 0.805 | 0.616 | 0.937 | 0.256 |
| 5.34 | 0.824 | 0.594 | 0.926 | 0.254 |

Hop 43 takes the ion from the site of atom 18 in cell [0 0 0] to that of atom 10. At the highest image its neighbours are Sr at 2.88, Cs at 3.41, Cs at 3.49, Br at 3.84, Br at 3.99, Mn at 4.06 Å. The tries that converged had saddles at 0.490, 0.490 and 0.492 eV.

| Path (Å) | x | y | z | Energy (eV) |
| --- | --- | --- | --- | --- |
| 0.00 | 0.175 | 0.905 | 0.574 | 0.250 |
| 0.65 | 0.196 | 0.880 | 0.566 | 0.244 |
| 1.30 | 0.222 | 0.854 | 0.556 | 0.237 |
| 1.97 | 0.250 | 0.840 | 0.541 | 0.270 |
| 2.64 | 0.292 | 0.833 | 0.512 | 0.402 |
| 3.31 | 0.338 | 0.834 | 0.475 | 0.490 |
| 4.05 | 0.389 | 0.839 | 0.435 | 0.414 |
| 4.79 | 0.436 | 0.848 | 0.401 | 0.265 |
| 5.52 | 0.467 | 0.860 | 0.382 | 0.243 |

Hop 44 takes the ion from the site of atom 12 in cell [0 1 0] to that of atom 10. At the highest image its neighbours are Sr at 2.88, Cs at 3.40, Cs at 3.52, Br at 3.87, Br at 3.93, Mn at 4.05 Å. The tries that converged had saddles at 0.496, 0.498 and 0.498 eV.

| Path (Å) | x | y | z | Energy (eV) |
| --- | --- | --- | --- | --- |
| 0.00 | 0.825 | 1.074 | 0.406 | 0.252 |
| 0.63 | 0.805 | 1.064 | 0.385 | 0.256 |
| 1.27 | 0.778 | 1.054 | 0.360 | 0.262 |
| 1.91 | 0.749 | 1.039 | 0.343 | 0.292 |
| 2.56 | 0.709 | 1.011 | 0.335 | 0.407 |
| 3.21 | 0.665 | 0.974 | 0.336 | 0.496 |
| 3.95 | 0.615 | 0.933 | 0.341 | 0.422 |
| 4.68 | 0.567 | 0.898 | 0.351 | 0.270 |
| 5.42 | 0.535 | 0.878 | 0.365 | 0.242 |

Hop 45 takes the ion from the site of atom 25 in cell [0 0 0] to that of atom 6. At the highest image its neighbours are Sr at 2.88, Cs at 3.41, Cs at 3.50, Br at 3.83, Br at 3.98, Mn at 4.04 Å. The tries that converged had saddles at 0.501, 0.501 and 0.501 eV.

| Path (Å) | x | y | z | Energy (eV) |
| --- | --- | --- | --- | --- |
| 0.00 | 0.469 | 0.616 | 0.143 | 0.242 |
| 0.70 | 0.434 | 0.597 | 0.154 | 0.271 |
| 1.40 | 0.388 | 0.564 | 0.162 | 0.422 |
| 2.11 | 0.340 | 0.526 | 0.167 | 0.501 |
| 2.73 | 0.297 | 0.492 | 0.168 | 0.431 |
| 3.37 | 0.255 | 0.461 | 0.162 | 0.299 |
| 4.02 | 0.225 | 0.445 | 0.147 | 0.256 |
| 4.69 | 0.196 | 0.434 | 0.119 | 0.256 |
| 5.36 | 0.174 | 0.424 | 0.092 | 0.254 |

Hop 46 takes the ion from the site of atom 22 in cell [0 0 0] to that of atom 20. At the highest image its neighbours are Sr at 2.88, Cs at 3.41, Cs at 3.52, Br at 3.83, Mn at 3.98, Br at 3.99 Å. The tries that converged had saddles at 0.496, 0.496 and 0.497 eV.

| Path (Å) | x | y | z | Energy (eV) |
| --- | --- | --- | --- | --- |
| 0.00 | 0.483 | 0.392 | 0.849 | 0.247 |
| 0.55 | 0.462 | 0.402 | 0.842 | 0.252 |
| 1.11 | 0.431 | 0.419 | 0.832 | 0.313 |
| 1.68 | 0.397 | 0.449 | 0.825 | 0.439 |
| 2.26 | 0.361 | 0.482 | 0.819 | 0.496 |
| 3.13 | 0.312 | 0.535 | 0.814 | 0.378 |
| 4.01 | 0.295 | 0.581 | 0.813 | 0.262 |
| 4.89 | 0.314 | 0.624 | 0.820 | 0.259 |
| 5.78 | 0.333 | 0.659 | 0.832 | 0.257 |

Hop 47 takes the ion from the site of atom 26 in cell [0 0 0] to that of atom 4. At the highest image its neighbours are Pb at 2.82, Cs at 3.40, Cs at 3.50, Hg at 3.64, Br at 3.85, Br at 3.92 Å. The tries that converged had saddles at 0.666, 0.662 and 0.665 eV.

| Path (Å) | x | y | z | Energy (eV) |
| --- | --- | --- | --- | --- |
| 0.00 | 0.677 | 0.330 | 0.155 | 0.132 |
| 0.81 | 0.701 | 0.317 | 0.126 | 0.167 |
| 1.61 | 0.734 | 0.301 | 0.097 | 0.245 |
| 2.41 | 0.781 | 0.266 | 0.084 | 0.506 |
| 3.20 | 0.834 | 0.223 | 0.085 | 0.662 |
| 3.93 | 0.881 | 0.186 | 0.090 | 0.596 |
| 4.66 | 0.922 | 0.156 | 0.097 | 0.497 |
| 5.37 | 0.955 | 0.131 | 0.101 | 0.301 |
| 6.08 | 0.985 | 0.114 | 0.108 | 0.244 |

Hop 48 takes the ion from the site of atom 14 in cell [0 0 0] to that of atom 10. At the highest image its neighbours are Sr at 2.88, Cs at 3.40, Cs at 3.51, Br at 3.86, Br at 3.95, Mn at 4.06 Å. The tries that converged had saddles at 0.494, 0.497 and 0.496 eV.

| Path (Å) | x | y | z | Energy (eV) |
| --- | --- | --- | --- | --- |
| 0.00 | 0.666 | 0.830 | 0.658 | 0.250 |
| 0.70 | 0.684 | 0.821 | 0.628 | 0.258 |
| 1.40 | 0.704 | 0.814 | 0.595 | 0.253 |
| 2.09 | 0.706 | 0.813 | 0.570 | 0.280 |
| 2.77 | 0.684 | 0.815 | 0.530 | 0.401 |
| 3.46 | 0.644 | 0.820 | 0.488 | 0.494 |
| 4.19 | 0.598 | 0.827 | 0.446 | 0.423 |
| 4.95 | 0.550 | 0.839 | 0.410 | 0.274 |
| 5.71 | 0.515 | 0.851 | 0.392 | 0.250 |

A hop's forward barrier is its saddle less its start, and its backward one the saddle less its end. The last column is the furthest that any other atom ends from where it began, which is large when the hop rearranges its surroundings.

| Hop | Length (Å) | Start (eV) | Saddle (eV) | End (eV) | Forward (eV) | Back (eV) | Steps | Others move (Å) |
| --- | --- | --- | --- | --- | --- | --- | --- | --- |
| 1 | 3.76 | 0.254 | 0.328 | 0.172 | 0.075 | 0.156 | 48 | 0.54 |
| 2 | 3.77 | 0.172 | 0.339 | 0.255 | 0.167 | 0.084 | 49 | 0.52 |
| 3 | 3.77 | 0.192 | 0.354 | 0.258 | 0.162 | 0.096 | 60 | 0.56 |
| 4 | 3.77 | 0.173 | 0.412 | 0.193 | 0.239 | 0.219 | 48 | 0.77 |
| 5 | 3.77 | 0.250 | 0.370 | 0.194 | 0.120 | 0.176 | 50 | 0.57 |
| 6 | 3.79 | 0.003 | 0.280 | 0.172 | 0.277 | 0.108 | 34 | 0.71 |
| 7 | 3.80 | 0.010 | 0.304 | 0.196 | 0.294 | 0.108 | 34 | 0.74 |
| 8 | 3.81 | 0.012 | 0.176 | 0.004 | 0.164 | 0.172 | 46 | 0.61 |
| 9 | 3.82 | 0.003 | 0.322 | 0.253 | 0.319 | 0.069 | 53 | 0.67 |
| 10 | 3.82 | 0.004 | 0.318 | 0.252 | 0.314 | 0.065 | 47 | 0.72 |
| 11 | 3.82 | 0.242 | 0.440 | 0.242 | 0.198 | 0.198 | 48 | 0.34 |
| 12 | 3.82 | 0.010 | 0.330 | 0.250 | 0.320 | 0.080 | 66 | 0.68 |
| 13 | 3.82 | 0.251 | 0.326 | 0.014 | 0.075 | 0.312 | 53 | 0.71 |
| 14 | 3.83 | 0.250 | 0.432 | 0.247 | 0.182 | 0.185 | 42 | 0.32 |
| 15 | 3.83 | 0.241 | 0.436 | 0.241 | 0.194 | 0.195 | 42 | 0.34 |
| 16 | 3.89 | 0.001 | 0.158 | 0.133 | 0.157 | 0.025 | 54 | 0.83 |
| 17 | 3.89 | 0.132 | 0.154 | 0.002 | 0.022 | 0.151 | 64 | 0.81 |
| 18 | 3.89 | 0.131 | 0.313 | 0.012 | 0.181 | 0.300 | 61 | 0.93 |
| 19 | 3.90 | 0.133 | 0.312 | 0.013 | 0.179 | 0.299 | 61 | 0.91 |
| 20 | 4.05 | 0.242 | 0.598 | 0.429 | 0.356 | 0.169 | 48 | 0.55 |
| 21 | 4.07 | 0.429 | 0.594 | 0.242 | 0.165 | 0.352 | 57 | 0.55 |
| 22 | 4.10 | 0.426 | 0.610 | 0.252 | 0.184 | 0.358 | 45 | 0.51 |
| 23 | 4.11 | 0.428 | 0.605 | 0.246 | 0.177 | 0.359 | 48 | 0.54 |
| 24 | 4.14 | 0.427 | 0.708 | 0.173 | 0.281 | 0.535 | 59 | 0.66 |
| 25 | 4.14 | 0.003 | 0.543 | 0.015 | 0.540 | 0.528 | 44 | 0.90 |
| 26 | 4.15 | 0.173 | 0.714 | 0.195 | 0.541 | 0.518 | 55 | 0.60 |
| 27 | 4.15 | 0.196 | 0.670 | 0.426 | 0.474 | 0.244 | 72 | 0.70 |
| 28 | 4.15 | 0.427 | 0.696 | 0.192 | 0.269 | 0.504 | 57 | 0.71 |
| 29 | 4.16 | 0.429 | 0.736 | 0.173 | 0.307 | 0.562 | 65 | 0.64 |
| 30 | 4.16 | 0.249 | 0.860 | 0.242 | 0.611 | 0.618 | 52 | 0.57 |
| 31 | 4.16 | 0.247 | 0.793 | 0.242 | 0.546 | 0.551 | 88 | 0.58 |
| 32 | 4.17 | 0.242 | 0.773 | 0.247 | 0.531 | 0.525 | 78 | 0.54 |
| 33 | 4.17 | 0.250 | 0.780 | 0.242 | 0.530 | 0.537 | 78 | 0.53 |
| 34 | 4.19 | 0.167 | 0.715 | 0.197 | 0.548 | 0.518 | 58 | 0.62 |
| 35 | 4.20 | 0.247 | 0.545 | 0.243 | 0.298 | 0.302 | 74 | 0.60 |
| 36 | 4.20 | 0.244 | 0.588 | 0.251 | 0.344 | 0.336 | 49 | 0.55 |
| 37 | 4.20 | 0.243 | 0.595 | 0.247 | 0.352 | 0.348 | 37 | 0.64 |
| 38 | 4.20 | 0.250 | 0.524 | 0.242 | 0.274 | 0.282 | 65 | 0.65 |
| 39 | 4.21 | 0.001 | 0.559 | 0.015 | 0.558 | 0.545 | 58 | 0.91 |
| 40 | 4.21 | 0.250 | 0.485 | 0.251 | 0.234 | 0.234 | 51 | 0.52 |
| 41 | 4.22 | 0.253 | 0.482 | 0.247 | 0.229 | 0.235 | 54 | 0.51 |
| 42 | 4.23 | 0.242 | 0.492 | 0.254 | 0.250 | 0.238 | 58 | 0.52 |
| 43 | 4.23 | 0.250 | 0.490 | 0.243 | 0.240 | 0.247 | 52 | 0.54 |
| 44 | 4.23 | 0.252 | 0.496 | 0.242 | 0.244 | 0.254 | 51 | 0.58 |
| 45 | 4.24 | 0.242 | 0.501 | 0.254 | 0.259 | 0.247 | 46 | 0.56 |
| 46 | 4.25 | 0.247 | 0.496 | 0.257 | 0.249 | 0.239 | 60 | 0.56 |
| 47 | 4.26 | 0.132 | 0.662 | 0.244 | 0.530 | 0.418 | 52 | 0.96 |
| 48 | 4.26 | 0.250 | 0.494 | 0.250 | 0.244 | 0.244 | 49 | 0.55 |

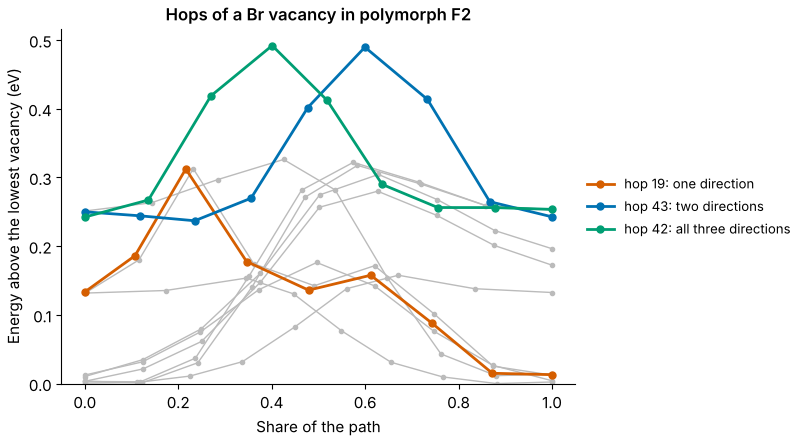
The energy along the ten lowest hops of a Br vacancy in polymorph F2, and 2 more that open a way across, with a point for each image of the band. The coloured ones are those that first open a way across the crystal.

The ends also give a vacancy's energy on each kind of site. Where the lowest and highest differ, the vacancy can relax in more than one way.

| Atoms | Lowest end (eV) | Highest end (eV) |
| --- | --- | --- |
| 3 and 9 | 0.001 | 0.004 |
| 5 and 23 | 0.010 | 0.015 |
| 4 and 19 | 0.131 | 0.133 |
| 11 and 17 | 0.167 | 0.173 |
| 15 and 21 | 0.192 | 0.197 |
| 12 and 18 | 0.241 | 0.243 |
| 6 and 24 | 0.242 | 0.244 |
| 20 and 26 | 0.244 | 0.251 |
| 8 and 14 | 0.247 | 0.252 |
| 10 and 13 | 0.250 | 0.254 |
| 22 and 25 | 0.251 | 0.258 |
| 7 and 16 | 0.426 | 0.429 |

An easy hop may only rattle a vacancy between two sites. So the hops and their copies under the symmetry were added in order of their saddles, until they joined a site to its own image in another cell. That saddle, measured from the lowest vacancy, is the barrier to crossing the crystal.

| Crosses | Barrier (eV) | Set by hop |
| --- | --- | --- |
| along [1 0 0] | 0.312 | 19 |
| within the (0 1 0) planes | 0.490 | 43 |
| in all three directions | 0.492 | 42 |

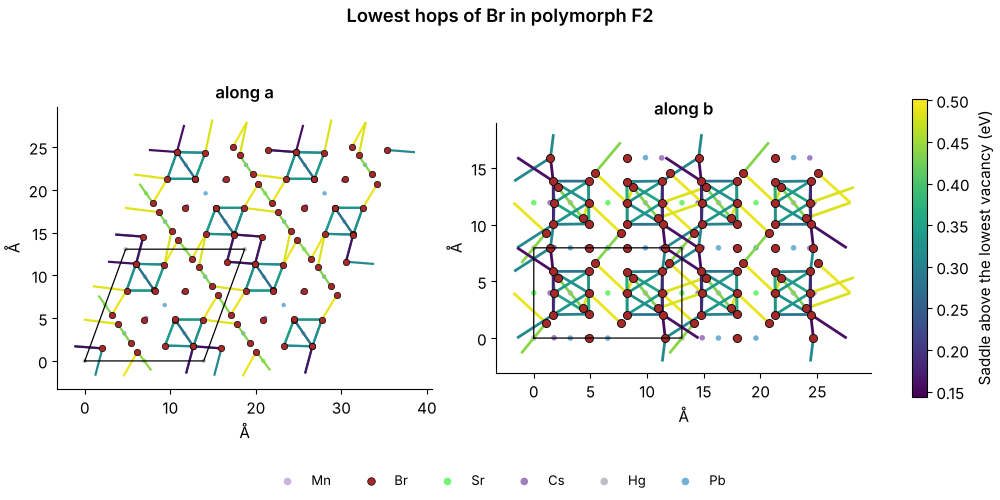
The Br sites of polymorph F2 (outlined) and the hops between them whose saddles lie at most 0.49 eV above the lowest vacancy, drawn as straight lines and coloured by that height. They cross the crystal in all three directions. The black outline is the smallest cell (a, b, c = 7.96, 13.91, 13.91 Å; α, β, γ = 70°, 90°, 90°), whose axes needn't be the conventional cell's. Hops that overlap in projection may lie at different depths.

A vacancy's strain and charge reach its images, so the limiting hops were found again in 3×2×2 cells (480 sites, 23.9 Å wide). The largest of the changes in a hop's forward barrier, its backward barrier and its saddle's height above the band's lowest point is taken as the error, or 0.01 eV if it's less.

| Hop | The band's energies in the larger box (eV) | Forward and back there (eV) | In the first box (eV) |
| --- | --- | --- | --- |
| 19 | 0.000, 0.048, 0.192, 0.068, 0.033, 0.052, -0.032, -0.100, -0.103 | 0.192, 0.295 | 0.179, 0.299 |
| 42 | 0.000, 0.021, 0.153, 0.222, 0.152, 0.027, -0.012, -0.013, -0.010 | 0.222, 0.232 | 0.250, 0.238 |
| 43 | 0.000, -0.006, -0.011, 0.028, 0.162, 0.241, 0.175, 0.037, 0.020 | 0.241, 0.221 | 0.240, 0.247 |

A Br vacancy crosses the crystal along [1 0 0] over 0.31 ± 0.01 eV, within the (0 1 0) planes over 0.49 ± 0.03 eV and in all three directions over 0.49 ± 0.03 eV. The error is the change in the limiting hop's own barrier in a larger box,
  though a way in more directions may need an earlier row's hop too, and share its error. It leaves out any change in that hop's height above the lowest vacancy, and the potential's own error.

With no vacancies put in, no diffusion of Br through the framework was resolved in 40 ps at up to 850 K.

### A check in DFT

Hop 19, which sets a crossing, was found again in 1×1×1 cells (39 atoms, 8.0 Å wide). VASP then gave the energies of its lower end and its saddle in r²SCAN+rVV10+U, at 600 eV on a 2×2×2 mesh, with the same charge and without relaxing again. It had collinear spins with a net moment of 0.0 μB in the small box and U = 1.7 eV on Mn (the U at which r²SCAN+U gives the shell the same moment as HSE06). The forces that DFT finds there show how far the geometries are from its own.

| Point | Energy (eV) | Gap (eV) | Largest force (eV/Å) | Root mean square (eV/Å) | On the ion (eV/Å) |
| --- | --- | --- | --- | --- | --- |
| Lower end | -862.6584 | 2.33 | 0.306 | 0.090 | 0.298 |
| Saddle | -862.4080 | 1.94 | 0.225 | 0.097 | 0.213 |

In the potential, that box's band has energies of 0.000, 0.054, 0.215, 0.013, -0.018, 0.007, -0.027, -0.133, -0.158 eV, so its barrier is 0.215 − (-0.158) = 0.373 eV. DFT's is -862.4080 − (-862.6584) = 0.250 eV.

For one limiting hop in a box of 39 atoms, r²SCAN+rVV10+U gives 0.25 eV at the potential's geometries, where the potential gives 0.37. This is the hop's own barrier, from its lower end, which in the first box was 0.30 eV.

### Diffusion of Br with vacancies

A perfect crystal this small has no vacancies, so 4 of its 192 Br ions were taken out, the first at random and the rest far from it, and the cell was given a charge of +4. That stands for a doped sample whose dopants don't trap the vacancies. Each run had the lattice of the perfect crystal at its temperature, settled for 10 ps and was followed for 120 ps. D is a sixth of the slope of the mean squared displacement, between a tenth and four tenths of the run, with an error from resampling the ions. A hop is a move of over 1.8 Å in 2 ps. A run counts if under a tenth of the other atoms ended over 2 Å from where they began, and either D is over three times its error with ten ions beyond 2 Å, or over twice its error with five beyond 6 Å.

| Time (ps) | 430 K (Å²) | 530 K (Å²) | 640 K (Å²) | 740 K (Å²) | 850 K (Å²) |
| --- | --- | --- | --- | --- | --- |
| 0.1 | 0.109 | 0.132 | 0.160 | 0.187 | 0.213 |
| 0.2 | 0.279 | 0.340 | 0.416 | 0.490 | 0.562 |
| 0.3 | 0.406 | 0.499 | 0.617 | 0.731 | 0.843 |
| 0.6 | 0.512 | 0.642 | 0.829 | 1.007 | 1.177 |
| 1.1 | 0.493 | 0.639 | 0.871 | 1.092 | 1.293 |
| 2.0 | 0.472 | 0.617 | 0.888 | 1.107 | 1.323 |
| 3.7 | 0.506 | 0.657 | 0.984 | 1.225 | 1.471 |
| 6.6 | 0.527 | 0.677 | 1.150 | 1.376 | 1.634 |
| 12.0 | 0.597 | 0.753 | 1.427 | 1.585 | 1.955 |
| 18.0 | 0.675 | 0.800 | 1.657 | 1.829 | 2.285 |
| 24.0 | 0.735 | 0.861 | 1.863 | 2.081 | 2.613 |
| 30.0 | 0.801 | 0.912 | 2.012 | 2.356 | 2.950 |
| 36.0 | 0.816 | 0.972 | 2.165 | 2.542 | 3.124 |
| 42.0 | 0.885 | 1.077 | 2.275 | 2.664 | 3.250 |
| 48.0 | 0.891 | 1.095 | 2.499 | 2.943 | 3.558 |

The Nernst–Einstein conductivity is σ = n q² D / kT, which takes the ions to move independently. The second conductivity uses the displacement of all the ions together over 5 ps, which includes their correlations but is noisier, and counts hops that are later undone. Where under two ions went beyond 6 Å, the motion may be only local, and both are upper limits.

| T (K) | Hops | Ions beyond 2 Å | Beyond 6 Å | Other atoms moved (%) | D (cm²/s) | Principal values of D (cm²/s) | σ, independent (S/cm) | σ, together (S/cm) |
| --- | --- | --- | --- | --- | --- | --- | --- | --- |
| 430 | 21 | 16 | 0 | 0 | at most 1.37e-7 ± 3.53e-8 | 2.04e-7, 1.24e-7, 8.22e-8 | 9.21e-3 | 3.50e-2 ± 6.75e-3 |
| 530 | 24 | 13 | 1 | 0 | at most 1.68e-7 ± 3.58e-8 | 2.29e-7, 1.59e-7, 1.15e-7 | 9.05e-3 | 3.90e-2 ± 5.84e-3 |
| 640 | 98 | 33 | 2 | 0 | 4.71e-7 ± 8.65e-8 | 5.75e-7, 4.68e-7, 3.71e-7 | 2.07e-2 | 1.15e-1 ± 1.68e-2 |
| 740 | 143 | 29 | 15 | 0 | 6.15e-7 ± 1.16e-7 | 8.76e-7, 6.26e-7, 3.43e-7 | 2.31e-2 | 1.01e-1 ± 1.65e-2 |
| 850 | 214 | 37 | 5 | 0 | 7.19e-7 ± 1.49e-7 | 9.46e-7, 7.79e-7, 4.31e-7 | 2.30e-2 | 1.49e-1 ± 2.38e-2 |

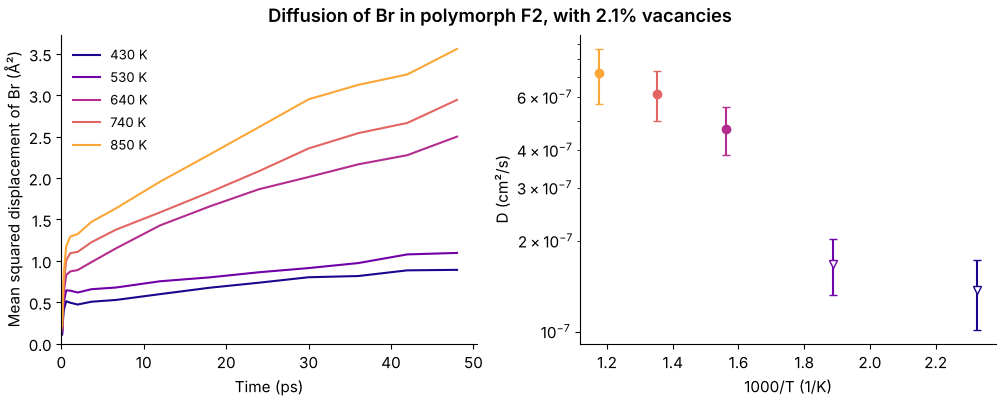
The mean squared displacement of Br in polymorph F2 with 2.1% of its sites empty, and its diffusion coefficient against inverse temperature in the runs with a resolved D and an intact framework. Open triangles are upper limits, from runs in which under two ions went 6 Å, and no line is fitted to them.

At 850 K the slope is 0.04314 Å²/ps, so D = 0.04314/6 Å²/ps = 7.19 × 10⁻⁷ cm²/s. There n = 188/12837 Å³ = 1.46 × 10²² cm⁻³, q = e and kT = 0.0732 eV. So σ = 1.46 × 10²² × 1.602 × 10⁻¹⁹ × 7.19 × 10⁻⁷ / 0.0732 = 2.30 × 10⁻² S/cm.

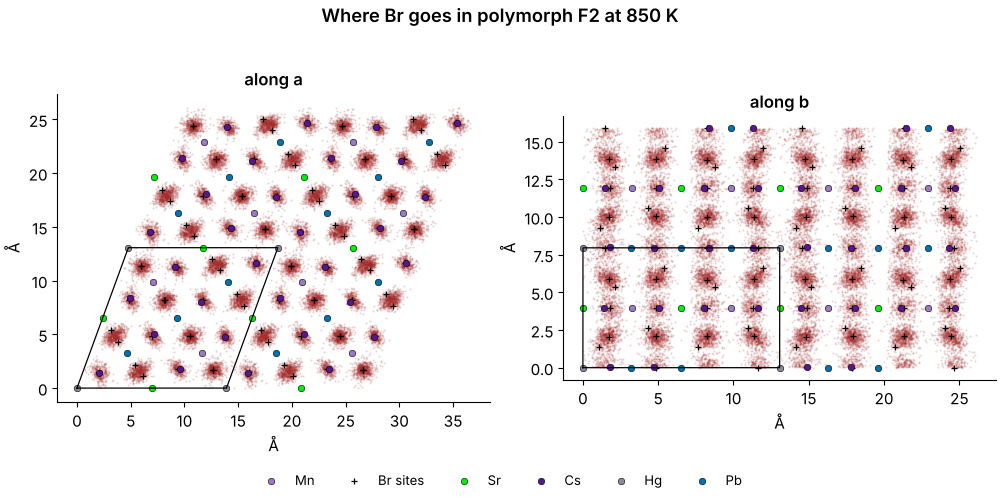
The positions that Br took in polymorph F2 at 850 K (small dots), from 41 frames folded into one cell and repeated. Crosses are its sites at rest, and circles the other atoms.

With 4 vacancies on 192 Br sites (2.1%), Br has a D of 7.2 × 10⁻⁷ cm²/s at 850 K, which by Nernst and Einstein is a conductivity of 2.3 × 10⁻² S/cm. An Arrhenius line through the runs in which ions travelled passes well above the run at 530 K, so no activation energy is given. The number of vacancies was chosen and not calculated, and an undoped crystal would usually have far fewer and conduct less.

## Valence photoemission of Cs8Sr2Mn2HgPb3Br24, polymorph F2

An X-ray ejects a valence electron from close to a nucleus, where its orbital is much as in the free atom. So the spectrum is the density of filled states, with each element's s, p, d and f parts weighted by that atomic shell's cross-section: I(E) = Σ (σ/s) × D(E), with s the share that is explained below. The weights fall at different rates as the photons harden, so two photon energies tell the orbitals apart.

The states are from r²SCAN+U, at a cutoff of 500 eV, on the structure that r²SCAN+rVV10 relaxed, and are repeated in LAK, a meta-GGA of another design, for an error bar. Their energies are Kohn–Sham levels, which put localised bands at too small a binding energy. Spin–orbit splitting, satellites, lifetimes and the angle of emission are left out. Spectra are broadened to 0.6 eV at half height.

A cross-section is for a whole electron, while D(E) counts only the part of each state that lies inside the atoms' spheres. So each cross-section is divided by the share of the free atom's orbital that lies inside the same sphere. That is rough where the share is small, as for a cation's empty outer shells.

Nothing bound by more than 34 eV is shown. That limit cuts through these bands, whose peaks may be missing or too low: Sr s in CsSr2Br5.

Ordering of polymorph F2: F2-1, P-1, 40 atoms, standing for orderings with 65% of the polymorph's weight at 300 K. Within 0.1 Å F2-1 has the symmetry C2/m, so small splittings between sites which that makes alike may be left over from the relaxation.

Spins in F2-1 are collinear and opposed, the lowest order found in this cell; in CsMnBr3 are parallel (ferromagnetic), as relaxed, which need not be the lowest order. The atoms of F2-1 stay where they were relaxed with parallel spins, and ± leaves out relaxing them again. U − J is 1.7 eV on Mn (set by HSE06's moment), in r²SCAN and LAK alike. The orbitals' filling isn't controlled, so a shell that can be filled in several ways need not be in the lowest, or in the same one in every run.

For reference, CsPbBr3, CsMnBr3, CsSr2Br5 and Cs2HgBr4 are relaxed in the same way and put through the same calculation. They made up the lowest mixture of competing phases at 0 K in the learned potential of the structure search. DFT may favour another mixture, so a sample that split could hold other phases, with other spectra.

The cross-sections are calculated for free atoms in their ground configurations, in the Hartree–Fock–Slater model, without relativity. For each electron of a shell l they are σ = (4π²αω/3)[l R(l − 1)² + (l + 1) R(l + 1)²]/(2l + 1), with R the radial dipole integral to the continuum. Each orbital is given the cross-section of the element's outermost shell of that kind. Where the filled s or p shell beneath is in the valence too, states within 6 eV of that deep band's peak are given the deep shell's cross-section instead. A d or f part with no such shell in the valence is mostly the neighbours' tails, and gets no weight.

| Shell | Level in the free atom (eV) | Barns per electron at 1.5 keV | Barns per electron at 6 keV | Radius set for the sphere (Å) | Share inside it |
| --- | --- | --- | --- | --- | --- |
| Mn 4s | -7.2 | 308 | 14.9 | 1.39 | 0.402 |
| Mn 4p | -3.6 | 81 | 1.36 | 1.39 | 0.135 |
| Mn 3d | -12.1 | 278 | 1.03 | 1.39 | 0.973 |
| Br 4s | -23.4 | 1240 | 75.1 | 1.2 | 0.854 |
| Br 4p | -11.2 | 868 | 23.5 | 1.2 | 0.684 |
| Sr 5p | -2.9 | 72.1 | 2.2 | 1.45 | 0.0359 |
| Sr 4p | -27.7 | 1700 | 52.2 | 1.45 | 0.968 |
| Sr 4d | -4.0 | 280 | 2.1 | 1.45 | 0.616 |
| Cs 6s | -3.6 | 82.7 | 5.76 | 1.45 | 0.0378 |
| Cs 5s | -28.9 | 1290 | 89.7 | 1.45 | 0.938 |
| Cs 6p | -2.4 | 39.5 | 1.93 | 1.45 | 0.0165 |
| Cs 5p | -17.1 | 1140 | 55.5 | 1.45 | 0.856 |
| Hg 6s | -7.7 | 355 | 27.6 | 1.32 | 0.361 |
| Hg 5d | -17.3 | 2990 | 113 | 1.32 | 0.955 |
| Pb 6s | -12.1 | 567 | 44.1 | 1.45 | 0.658 |
| Pb 6p | -5.8 | 339 | 24.6 | 1.45 | 0.385 |
| Pb 5d | -30.8 | 3830 | 153 | 1.45 | 0.992 |
| Cs 5d | -2.4 | 231 | 3.8 | 1.45 | 0.261 |
| Sr 5s | -5.0 | 171 | 10.7 | 1.45 | 0.14 |
| Hg 6p | -3.6 | 130 | 9.32 | 1.32 | 0.107 |

### Cs8Sr2Mn2HgPb3Br24, polymorph F2, ordering F2-1

In r²SCAN+U, on a 4×2×2 mesh, the highest filled level is at 0.4401 eV. The settings and the last cycles are below, and then, as a sample of VASP's projections, those of the highest filled band of spin up at the first k-point. The atoms are 2 Mn, 24 Br, 2 Sr, 8 Cs, 1 Hg, 3 Pb, in that order.

```
ENCUT = 500
ISMEAR = 0
SIGMA = 0.03
ISPIN = 2
LDAU = True
LDAUL = 2 -1 -1 -1 -1 -1
LDAUU = 1.7 0.0 0.0 0.0 0.0 0.0
METAGGA = R2SCAN
LORBIT = 1
RWIGS = 1.39 1.2 1.45 1.45 1.32 1.45

       N       E                     dE             d eps       ncg     rms          rms(c)
DAV:  19    -0.887836696190E+03   -0.84722E-04   -0.33155E-04 13840   0.813E-02    0.487E-02
DAV:  20    -0.887836682902E+03    0.13288E-04   -0.29246E-05  8064   0.804E-02
   1 F= -.88783668E+03 E0= -.88783668E+03  d E =-.275866E-57  mag=     0.0000

band   179 # energy    0.04802212 # occ.  1.00000000
ion      s     py     pz     px    dxy    dyz    dz2    dxz  x2-y2  fy3x2   fxyz   fyz2    fz3   fxz2   fzx2    fx3    tot
    1  0.000  0.000  0.000  0.003  0.086  0.000  0.000  0.170  0.000  0.000  0.000  0.000  0.000  0.000  0.000  0.000  0.260
    2  0.000  0.000  0.000  0.000  0.002  0.000  0.000  0.004  0.000  0.000  0.000  0.000  0.000  0.000  0.000  0.000  0.006
    3  0.000  0.004  0.008  0.001  0.000  0.000  0.000  0.000  0.000  0.000  0.000  0.000  0.000  0.000  0.000  0.000  0.013
    4  0.000  0.000  0.000  0.004  0.000  0.000  0.000  0.000  0.000  0.000  0.000  0.000  0.000  0.000  0.000  0.000  0.004
    5  0.000  0.010  0.020  0.109  0.000  0.000  0.000  0.000  0.000  0.000  0.000  0.000  0.000  0.000  0.000  0.000  0.140
    6  0.000  0.000  0.000  0.000  0.000  0.000  0.000  0.000  0.000  0.000  0.000  0.000  0.000  0.000  0.000  0.000  0.000
    7  0.000  0.000  0.000  0.002  0.000  0.000  0.000  0.000  0.000  0.000  0.000  0.000  0.000  0.000  0.000  0.000  0.003
    8  0.000  0.000  0.000  0.000  0.000  0.000  0.000  0.000  0.000  0.000  0.000  0.000  0.000  0.000  0.000  0.000  0.000
    9  0.000  0.012  0.023  0.110  0.000  0.000  0.000  0.000  0.000  0.000  0.000  0.000  0.000  0.000  0.000  0.000  0.145
   10  0.000  0.000  0.000  0.002  0.000  0.000  0.000  0.000  0.000  0.000  0.000  0.000  0.000  0.000  0.000  0.000  0.002
   11  0.001  0.008  0.015  0.032  0.000  0.000  0.000  0.000  0.000  0.000  0.000  0.000  0.000  0.000  0.000  0.000  0.056
   12  0.000  0.000  0.000  0.000  0.000  0.000  0.000  0.000  0.000  0.000  0.000  0.000  0.000  0.000  0.000  0.000  0.000
   13  0.000  0.000  0.000  0.000  0.000  0.000  0.000  0.000  0.000  0.000  0.000  0.000  0.000  0.000  0.000  0.000  0.000
   14  0.000  0.000  0.000  0.000  0.000  0.000  0.000  0.000  0.000  0.000  0.000  0.000  0.000  0.000  0.000  0.000  0.001
   15  0.001  0.006  0.011  0.024  0.000  0.000  0.000  0.000  0.000  0.000  0.000  0.000  0.000  0.000  0.000  0.000  0.044
   16  0.000  0.000  0.000  0.002  0.000  0.000  0.000  0.000  0.000  0.000  0.000  0.000  0.000  0.000  0.000  0.000  0.003
   17  0.000  0.003  0.007  0.000  0.000  0.000  0.000  0.000  0.000  0.000  0.000  0.000  0.000  0.000  0.000  0.000  0.011
   18  0.000  0.000  0.000  0.000  0.000  0.000  0.000  0.000  0.000  0.000  0.000  0.000  0.000  0.000  0.000  0.000  0.000
   19  0.000  0.000  0.000  0.004  0.000  0.000  0.000  0.000  0.000  0.000  0.000  0.000  0.000  0.000  0.000  0.000  0.004
   20  0.000  0.000  0.000  0.000  0.000  0.000  0.000  0.000  0.000  0.000  0.000  0.000  0.000  0.000  0.000  0.000  0.000
   21  0.000  0.002  0.004  0.000  0.000  0.000  0.000  0.000  0.000  0.000  0.000  0.000  0.000  0.000  0.000  0.000  0.007
   22  0.000  0.000  0.000  0.000  0.000  0.000  0.000  0.000  0.000  0.000  0.000  0.000  0.000  0.000  0.000  0.000  0.000
   23  0.000  0.002  0.005  0.000  0.000  0.000  0.000  0.000  0.000  0.000  0.000  0.000  0.000  0.000  0.000  0.000  0.008
   24  0.000  0.000  0.000  0.000  0.000  0.000  0.000  0.000  0.000  0.000  0.000  0.000  0.000  0.000  0.000  0.000  0.000
   25  0.000  0.000  0.000  0.002  0.000  0.000  0.000  0.000  0.000  0.000  0.000  0.000  0.000  0.000  0.000  0.000  0.002
   26  0.000  0.000  0.000  0.000  0.000  0.000  0.000  0.000  0.000  0.000  0.000  0.000  0.000  0.000  0.000  0.000  0.001
   27  0.000  0.000  0.000  0.000  0.000  0.000  0.000  0.000  0.000  0.000  0.000  0.000  0.000  0.000  0.000  0.000  0.000
   28  0.000  0.000  0.000  0.000  0.000  0.000  0.000  0.000  0.000  0.000  0.000  0.000  0.000  0.000  0.000  0.000  0.000
   29  0.000  0.000  0.000  0.000  0.000  0.000  0.000  0.000  0.000  0.000  0.000  0.000  0.000  0.000  0.000  0.000  0.000
   30  0.000  0.000  0.000  0.000  0.000  0.000  0.000  0.000  0.000  0.000  0.000  0.000  0.000  0.000  0.000  0.000  0.000
   31  0.000  0.000  0.000  0.000  0.000  0.000  0.000  0.000  0.000  0.000  0.000  0.000  0.000  0.000  0.000  0.000  0.000
   32  0.000  0.000  0.000  0.000  0.000  0.000  0.000  0.000  0.000  0.000  0.000  0.000  0.000  0.000  0.000  0.000  0.000
   33  0.000  0.000  0.000  0.000  0.000  0.000  0.000  0.000  0.000  0.000  0.000  0.000  0.000  0.000  0.000  0.000  0.000
   34  0.000  0.000  0.000  0.000  0.000  0.000  0.000  0.000  0.000  0.000  0.000  0.000  0.000  0.000  0.000  0.000  0.000
   35  0.000  0.000  0.000  0.000  0.000  0.000  0.000  0.000  0.000  0.000  0.000  0.000  0.000  0.000  0.000  0.000  0.000
   36  0.000  0.000  0.000  0.000  0.000  0.000  0.000  0.000  0.000  0.000  0.000  0.000  0.000  0.000  0.000  0.000  0.000
   37  0.000  0.000  0.000  0.003  0.007  0.000  0.000  0.015  0.000  0.000  0.000  0.000  0.000  0.000  0.000  0.000  0.026
   38  0.000  0.000  0.000  0.000  0.000  0.000  0.000  0.000  0.000  0.000  0.000  0.000  0.000  0.000  0.000  0.000  0.000
   39  0.000  0.000  0.000  0.008  0.001  0.000  0.000  0.002  0.000  0.000  0.000  0.000  0.000  0.000  0.000  0.000  0.010
   40  0.000  0.000  0.000  0.000  0.000  0.000  0.000  0.000  0.000  0.000  0.000  0.000  0.000  0.000  0.000  0.000  0.000
tot    0.005  0.049  0.095  0.308  0.097  0.001  0.000  0.192  0.001  0.000  0.001  0.000  0.000  0.000  0.000  0.000  0.748
```

In LAK+U, on a 4×2×2 mesh, the highest filled level is at 0.4780 eV. The settings and the last cycles are below, and then, as a sample of VASP's projections, those of the highest filled band of spin up at the first k-point. The atoms are 2 Mn, 24 Br, 2 Sr, 8 Cs, 1 Hg, 3 Pb, in that order.

```
ENCUT = 500
ISMEAR = 0
SIGMA = 0.03
ISPIN = 2
LDAU = True
LDAUL = 2 -1 -1 -1 -1 -1
LDAUU = 1.7 0.0 0.0 0.0 0.0 0.0
METAGGA = LAK
LORBIT = 1
RWIGS = 1.39 1.2 1.45 1.45 1.32 1.45

       N       E                     dE             d eps       ncg     rms          rms(c)
DAV:  17     0.883596197343E+03    0.29151E-03   -0.66410E-04 17304   0.186E-01    0.107E-01
DAV:  18     0.883596225749E+03    0.28406E-04   -0.16521E-04 10080   0.134E-01
   1 F= 0.88359623E+03 E0= 0.88359623E+03  d E =-.376402E-44  mag=    -0.0000

band   179 # energy    0.09468605 # occ.  1.00000000
ion      s     py     pz     px    dxy    dyz    dz2    dxz  x2-y2  fy3x2   fxyz   fyz2    fz3   fxz2   fzx2    fx3    tot
    1  0.000  0.000  0.000  0.003  0.089  0.000  0.000  0.175  0.000  0.000  0.000  0.000  0.000  0.000  0.000  0.000  0.267
    2  0.000  0.000  0.000  0.000  0.002  0.000  0.000  0.004  0.000  0.000  0.000  0.000  0.000  0.000  0.000  0.000  0.006
    3  0.000  0.004  0.008  0.001  0.000  0.000  0.000  0.000  0.000  0.000  0.000  0.000  0.000  0.000  0.000  0.000  0.012
    4  0.000  0.000  0.000  0.004  0.000  0.000  0.000  0.000  0.000  0.000  0.000  0.000  0.000  0.000  0.000  0.000  0.004
    5  0.000  0.010  0.020  0.106  0.000  0.000  0.000  0.000  0.000  0.000  0.000  0.000  0.000  0.000  0.000  0.000  0.138
    6  0.000  0.000  0.000  0.000  0.000  0.000  0.000  0.000  0.000  0.000  0.000  0.000  0.000  0.000  0.000  0.000  0.001
    7  0.000  0.000  0.000  0.002  0.000  0.000  0.000  0.000  0.000  0.000  0.000  0.000  0.000  0.000  0.000  0.000  0.002
    8  0.000  0.000  0.000  0.000  0.000  0.000  0.000  0.000  0.000  0.000  0.000  0.000  0.000  0.000  0.000  0.000  0.000
    9  0.000  0.012  0.024  0.108  0.000  0.000  0.000  0.000  0.000  0.000  0.000  0.000  0.000  0.000  0.000  0.000  0.144
   10  0.000  0.000  0.000  0.002  0.000  0.000  0.000  0.000  0.000  0.000  0.000  0.000  0.000  0.000  0.000  0.000  0.002
   11  0.001  0.008  0.015  0.032  0.000  0.000  0.000  0.000  0.000  0.000  0.000  0.000  0.000  0.000  0.000  0.000  0.057
   12  0.000  0.000  0.000  0.000  0.000  0.000  0.000  0.000  0.000  0.000  0.000  0.000  0.000  0.000  0.000  0.000  0.000
   13  0.000  0.000  0.000  0.000  0.000  0.000  0.000  0.000  0.000  0.000  0.000  0.000  0.000  0.000  0.000  0.000  0.000
   14  0.000  0.000  0.000  0.000  0.000  0.000  0.000  0.000  0.000  0.000  0.000  0.000  0.000  0.000  0.000  0.000  0.001
   15  0.001  0.006  0.011  0.024  0.000  0.000  0.000  0.000  0.000  0.000  0.000  0.000  0.000  0.000  0.000  0.000  0.044
   16  0.000  0.000  0.000  0.002  0.000  0.000  0.000  0.000  0.000  0.000  0.000  0.000  0.000  0.000  0.000  0.000  0.002
   17  0.000  0.003  0.007  0.000  0.000  0.000  0.000  0.000  0.000  0.000  0.000  0.000  0.000  0.000  0.000  0.000  0.010
   18  0.000  0.000  0.000  0.000  0.000  0.000  0.000  0.000  0.000  0.000  0.000  0.000  0.000  0.000  0.000  0.000  0.000
   19  0.000  0.000  0.000  0.004  0.000  0.000  0.000  0.000  0.000  0.000  0.000  0.000  0.000  0.000  0.000  0.000  0.004
   20  0.000  0.000  0.000  0.000  0.000  0.000  0.000  0.000  0.000  0.000  0.000  0.000  0.000  0.000  0.000  0.000  0.000
   21  0.000  0.002  0.004  0.000  0.000  0.000  0.000  0.000  0.000  0.000  0.000  0.000  0.000  0.000  0.000  0.000  0.006
   22  0.000  0.000  0.000  0.000  0.000  0.000  0.000  0.000  0.000  0.000  0.000  0.000  0.000  0.000  0.000  0.000  0.000
   23  0.000  0.002  0.005  0.000  0.000  0.000  0.000  0.000  0.000  0.000  0.000  0.000  0.000  0.000  0.000  0.000  0.008
   24  0.000  0.000  0.000  0.000  0.000  0.000  0.000  0.000  0.000  0.000  0.000  0.000  0.000  0.000  0.000  0.000  0.000
   25  0.000  0.000  0.000  0.002  0.000  0.000  0.000  0.000  0.000  0.000  0.000  0.000  0.000  0.000  0.000  0.000  0.002
   26  0.000  0.000  0.000  0.000  0.000  0.000  0.000  0.000  0.000  0.000  0.000  0.000  0.000  0.000  0.000  0.000  0.001
   27  0.000  0.000  0.000  0.000  0.000  0.000  0.000  0.000  0.000  0.000  0.000  0.000  0.000  0.000  0.000  0.000  0.000
   28  0.000  0.000  0.000  0.000  0.000  0.000  0.000  0.000  0.000  0.000  0.000  0.000  0.000  0.000  0.000  0.000  0.000
   29  0.000  0.000  0.000  0.000  0.000  0.000  0.000  0.000  0.000  0.000  0.000  0.000  0.000  0.000  0.000  0.000  0.000
   30  0.000  0.000  0.000  0.000  0.000  0.000  0.000  0.000  0.000  0.000  0.000  0.000  0.000  0.000  0.000  0.000  0.000
   31  0.000  0.000  0.000  0.000  0.000  0.000  0.000  0.000  0.000  0.000  0.000  0.000  0.000  0.000  0.000  0.000  0.000
   32  0.000  0.000  0.000  0.000  0.000  0.000  0.000  0.000  0.000  0.000  0.000  0.000  0.000  0.000  0.000  0.000  0.000
   33  0.000  0.000  0.000  0.000  0.000  0.000  0.000  0.000  0.000  0.000  0.000  0.000  0.000  0.000  0.000  0.000  0.000
   34  0.000  0.000  0.000  0.000  0.000  0.000  0.000  0.000  0.000  0.000  0.000  0.000  0.000  0.000  0.000  0.000  0.000
   35  0.000  0.000  0.000  0.000  0.000  0.000  0.000  0.000  0.000  0.000  0.000  0.000  0.000  0.000  0.000  0.000  0.000
   36  0.000  0.000  0.000  0.000  0.000  0.000  0.000  0.000  0.000  0.000  0.000  0.000  0.000  0.000  0.000  0.000  0.000
   37  0.000  0.000  0.000  0.002  0.007  0.000  0.000  0.015  0.000  0.000  0.000  0.000  0.000  0.000  0.000  0.000  0.025
   38  0.001  0.000  0.000  0.000  0.000  0.000  0.000  0.000  0.000  0.000  0.000  0.000  0.000  0.000  0.000  0.000  0.001
   39  0.001  0.000  0.000  0.007  0.001  0.000  0.000  0.001  0.000  0.000  0.000  0.000  0.000  0.000  0.000  0.000  0.010
   40  0.000  0.000  0.000  0.000  0.000  0.000  0.000  0.000  0.000  0.000  0.000  0.000  0.000  0.000  0.000  0.000  0.000
tot    0.005  0.050  0.096  0.301  0.099  0.001  0.000  0.196  0.001  0.000  0.001  0.000  0.000  0.000  0.000  0.000  0.748
```

The filled states of r²SCAN+U, per eV and atom, summed from VASP's projections with a Gaussian of standard deviation 0.15 eV, and the two spectra in barns per eV and atom, are below. Rows with next to no filled states are left out.

| Binding energy (eV) | Mn s | Mn p | Mn d | Br s | Br p | Sr p | Sr d | Cs s | Cs p | Hg s | Hg d | Pb s | Pb p | Pb d | At 1.5 keV | At 6 keV |
| --- | --- | --- | --- | --- | --- | --- | --- | --- | --- | --- | --- | --- | --- | --- | --- | --- |
| -0.2 | 0.000 | 0.000 | 0.001 | 0.000 | 0.003 | 0.000 | 0.000 | 0.000 | 0.000 | 0.000 | 0.000 | 0.001 | 0.000 | 0.000 | 22.2 | 0.72 |
| 0.0 | 0.000 | 0.000 | 0.007 | 0.000 | 0.024 | 0.000 | 0.000 | 0.000 | 0.000 | 0.000 | 0.001 | 0.005 | 0.000 | 0.000 | 69.1 | 2.21 |
| 0.2 | 0.000 | 0.000 | 0.026 | 0.001 | 0.085 | 0.000 | 0.001 | 0.000 | 0.000 | 0.000 | 0.003 | 0.014 | 0.001 | 0.000 | 151 | 4.75 |
| 0.4 | 0.000 | 0.001 | 0.045 | 0.001 | 0.164 | 0.001 | 0.001 | 0.000 | 0.000 | 0.001 | 0.004 | 0.024 | 0.002 | 0.000 | 259 | 7.93 |
| 0.6 | 0.000 | 0.000 | 0.032 | 0.001 | 0.202 | 0.001 | 0.001 | 0.000 | 0.000 | 0.001 | 0.002 | 0.020 | 0.002 | 0.001 | 435 | 12.7 |
| 0.8 | 0.000 | 0.001 | 0.012 | 0.001 | 0.509 | 0.001 | 0.001 | 0.000 | 0.002 | 0.001 | 0.002 | 0.011 | 0.002 | 0.001 | 748 | 21.2 |
| 1.0 | 0.000 | 0.002 | 0.010 | 0.001 | 0.935 | 0.002 | 0.002 | 0.000 | 0.006 | 0.000 | 0.005 | 0.009 | 0.003 | 0.001 | 1110 | 31.1 |
| 1.2 | 0.000 | 0.002 | 0.020 | 0.002 | 1.084 | 0.002 | 0.003 | 0.000 | 0.012 | 0.000 | 0.005 | 0.007 | 0.003 | 0.001 | 1350 | 37.6 |
| 1.4 | 0.000 | 0.002 | 0.039 | 0.002 | 1.117 | 0.002 | 0.003 | 0.000 | 0.014 | 0.000 | 0.005 | 0.004 | 0.003 | 0.002 | 1400 | 39 |
| 1.6 | 0.000 | 0.001 | 0.056 | 0.002 | 0.983 | 0.002 | 0.005 | 0.000 | 0.015 | 0.001 | 0.006 | 0.003 | 0.002 | 0.003 | 1320 | 36.7 |
| 1.8 | 0.001 | 0.001 | 0.056 | 0.002 | 0.846 | 0.003 | 0.006 | 0.001 | 0.016 | 0.001 | 0.009 | 0.003 | 0.003 | 0.003 | 1180 | 32.9 |
| 2.0 | 0.001 | 0.002 | 0.043 | 0.003 | 0.729 | 0.003 | 0.004 | 0.001 | 0.016 | 0.001 | 0.011 | 0.003 | 0.004 | 0.003 | 1000 | 28.4 |
| 2.2 | 0.001 | 0.003 | 0.031 | 0.003 | 0.566 | 0.001 | 0.003 | 0.002 | 0.012 | 0.001 | 0.010 | 0.003 | 0.004 | 0.003 | 807 | 23.1 |
| 2.4 | 0.001 | 0.005 | 0.021 | 0.002 | 0.385 | 0.001 | 0.002 | 0.001 | 0.007 | 0.001 | 0.007 | 0.002 | 0.006 | 0.002 | 631 | 18.3 |
| 2.6 | 0.001 | 0.010 | 0.013 | 0.002 | 0.346 | 0.003 | 0.003 | 0.000 | 0.004 | 0.001 | 0.004 | 0.002 | 0.017 | 0.002 | 527 | 15.5 |
| 2.8 | 0.001 | 0.009 | 0.010 | 0.002 | 0.339 | 0.003 | 0.003 | 0.000 | 0.003 | 0.000 | 0.003 | 0.002 | 0.026 | 0.001 | 465 | 13.8 |
| 3.0 | 0.001 | 0.006 | 0.040 | 0.001 | 0.251 | 0.001 | 0.002 | 0.000 | 0.003 | 0.001 | 0.002 | 0.001 | 0.021 | 0.001 | 404 | 11.7 |
| 3.2 | 0.002 | 0.005 | 0.202 | 0.001 | 0.212 | 0.000 | 0.001 | 0.000 | 0.004 | 0.001 | 0.002 | 0.002 | 0.015 | 0.001 | 346 | 9.47 |
| 3.4 | 0.003 | 0.002 | 0.245 | 0.001 | 0.146 | 0.000 | 0.000 | 0.000 | 0.003 | 0.001 | 0.002 | 0.002 | 0.009 | 0.001 | 284 | 7.42 |
| 3.6 | 0.005 | 0.001 | 0.106 | 0.001 | 0.101 | 0.000 | 0.000 | 0.000 | 0.001 | 0.001 | 0.002 | 0.001 | 0.007 | 0.000 | 230 | 6.08 |
| 3.8 | 0.010 | 0.001 | 0.128 | 0.002 | 0.129 | 0.000 | 0.000 | 0.000 | 0.001 | 0.001 | 0.002 | 0.001 | 0.008 | 0.000 | 197 | 5.36 |
| 4.0 | 0.013 | 0.001 | 0.069 | 0.002 | 0.093 | 0.000 | 0.000 | 0.000 | 0.000 | 0.001 | 0.002 | 0.000 | 0.005 | 0.000 | 147 | 4.14 |
| 4.2 | 0.007 | 0.000 | 0.010 | 0.001 | 0.034 | 0.000 | 0.000 | 0.000 | 0.000 | 0.000 | 0.001 | 0.000 | 0.002 | 0.000 | 80.6 | 2.35 |
| 4.4 | 0.001 | 0.000 | 0.001 | 0.000 | 0.005 | 0.000 | 0.000 | 0.000 | 0.000 | 0.000 | 0.000 | 0.000 | 0.000 | 0.000 | 36 | 1.17 |
| 4.6 | 0.000 | 0.000 | 0.001 | 0.000 | 0.006 | 0.000 | 0.000 | 0.000 | 0.000 | 0.003 | 0.001 | 0.000 | 0.000 | 0.000 | 31.7 | 1.25 |
| 4.8 | 0.001 | 0.000 | 0.004 | 0.001 | 0.027 | 0.000 | 0.000 | 0.000 | 0.000 | 0.014 | 0.004 | 0.001 | 0.001 | 0.000 | 47.3 | 1.96 |
| 5.0 | 0.002 | 0.000 | 0.003 | 0.001 | 0.030 | 0.000 | 0.000 | 0.000 | 0.000 | 0.016 | 0.004 | 0.001 | 0.001 | 0.000 | 48.1 | 2.01 |
| 5.2 | 0.001 | 0.000 | 0.001 | 0.000 | 0.008 | 0.000 | 0.000 | 0.000 | 0.000 | 0.004 | 0.001 | 0.000 | 0.000 | 0.000 | 28.9 | 1.2 |
| 5.4 | 0.000 | 0.000 | 0.000 | 0.000 | 0.000 | 0.000 | 0.000 | 0.000 | 0.000 | 0.000 | 0.000 | 0.000 | 0.000 | 0.000 | 20.4 | 0.803 |
| 5.6 | 0.000 | 0.000 | 0.000 | 0.000 | 0.000 | 0.000 | 0.000 | 0.000 | 0.000 | 0.000 | 0.001 | 0.000 | 0.000 | 0.000 | 73.3 | 2.77 |
| 5.8 | 0.000 | 0.000 | 0.000 | 0.000 | 0.000 | 0.000 | 0.000 | 0.000 | 0.000 | 0.000 | 0.035 | 0.000 | 0.000 | 0.000 | 269 | 10.2 |
| 6.0 | 0.000 | 0.000 | 0.000 | 0.000 | 0.003 | 0.000 | 0.000 | 0.000 | 0.001 | 0.000 | 0.196 | 0.000 | 0.000 | 0.000 | 607 | 22.9 |
| 6.2 | 0.000 | 0.000 | 0.000 | 0.001 | 0.010 | 0.000 | 0.000 | 0.000 | 0.003 | 0.000 | 0.384 | 0.000 | 0.000 | 0.000 | 830 | 31.3 |
| 6.4 | 0.000 | 0.000 | 0.000 | 0.002 | 0.009 | 0.000 | 0.000 | 0.000 | 0.002 | 0.000 | 0.232 | 0.005 | 0.000 | 0.000 | 719 | 27.3 |
| 6.6 | 0.000 | 0.000 | 0.000 | 0.004 | 0.011 | 0.000 | 0.000 | 0.000 | 0.001 | 0.000 | 0.098 | 0.014 | 0.000 | 0.000 | 485 | 19.3 |
| 6.8 | 0.000 | 0.000 | 0.000 | 0.002 | 0.006 | 0.000 | 0.000 | 0.000 | 0.021 | 0.000 | 0.042 | 0.009 | 0.000 | 0.000 | 539 | 24.5 |
| 7.0 | 0.000 | 0.000 | 0.000 | 0.003 | 0.005 | 0.000 | 0.000 | 0.000 | 0.461 | 0.000 | 0.005 | 0.018 | 0.000 | 0.000 | 1140 | 55.5 |
| 7.2 | 0.000 | 0.000 | 0.000 | 0.010 | 0.020 | 0.000 | 0.000 | 0.000 | 1.998 | 0.000 | 0.007 | 0.067 | 0.000 | 0.000 | 1870 | 92.1 |
| 7.4 | 0.000 | 0.000 | 0.000 | 0.011 | 0.027 | 0.000 | 0.000 | 0.000 | 1.714 | 0.001 | 0.013 | 0.099 | 0.000 | 0.000 | 1800 | 88.7 |
| 7.6 | 0.000 | 0.000 | 0.000 | 0.005 | 0.017 | 0.000 | 0.000 | 0.000 | 0.291 | 0.000 | 0.008 | 0.075 | 0.000 | 0.000 | 988 | 49.4 |
| 7.8 | 0.000 | 0.000 | 0.000 | 0.004 | 0.014 | 0.000 | 0.000 | 0.000 | 0.011 | 0.000 | 0.002 | 0.075 | 0.000 | 0.000 | 338 | 17.7 |
| 8.0 | 0.000 | 0.000 | 0.000 | 0.002 | 0.007 | 0.000 | 0.000 | 0.000 | 0.000 | 0.000 | 0.001 | 0.040 | 0.000 | 0.000 | 91.4 | 5.23 |
| 8.2 | 0.000 | 0.000 | 0.000 | 0.000 | 0.001 | 0.000 | 0.000 | 0.000 | 0.000 | 0.000 | 0.000 | 0.004 | 0.000 | 0.000 | 23.7 | 1.48 |
| 13.2 | 0.000 | 0.000 | 0.000 | 0.002 | 0.000 | 0.000 | 0.000 | 0.000 | 0.000 | 0.000 | 0.000 | 0.000 | 0.000 | 0.000 | 74.5 | 4.31 |
| 13.4 | 0.000 | 0.000 | 0.000 | 0.062 | 0.000 | 0.003 | 0.000 | 0.000 | 0.000 | 0.000 | 0.000 | 0.000 | 0.000 | 0.002 | 303 | 17.6 |
| 13.6 | 0.000 | 0.000 | 0.000 | 0.410 | 0.000 | 0.018 | 0.000 | 0.000 | 0.000 | 0.000 | 0.000 | 0.001 | 0.000 | 0.008 | 768 | 45 |
| 13.8 | 0.000 | 0.001 | 0.002 | 1.012 | 0.000 | 0.029 | 0.001 | 0.000 | 0.000 | 0.000 | 0.000 | 0.002 | 0.001 | 0.011 | 1260 | 74.2 |
| 14.0 | 0.000 | 0.002 | 0.002 | 1.126 | 0.000 | 0.012 | 0.001 | 0.000 | 0.000 | 0.000 | 0.001 | 0.002 | 0.001 | 0.010 | 1400 | 82.9 |
| 14.2 | 0.001 | 0.002 | 0.001 | 0.743 | 0.000 | 0.002 | 0.000 | 0.000 | 0.000 | 0.000 | 0.001 | 0.002 | 0.001 | 0.008 | 1150 | 68.3 |
| 14.4 | 0.002 | 0.000 | 0.000 | 0.468 | 0.000 | 0.001 | 0.000 | 0.000 | 0.000 | 0.000 | 0.000 | 0.004 | 0.001 | 0.006 | 788 | 47 |
| 14.6 | 0.001 | 0.000 | 0.000 | 0.307 | 0.000 | 0.000 | 0.000 | 0.000 | 0.000 | 0.000 | 0.001 | 0.003 | 0.001 | 0.004 | 503 | 30 |
| 14.8 | 0.000 | 0.000 | 0.000 | 0.179 | 0.000 | 0.000 | 0.000 | 0.000 | 0.000 | 0.001 | 0.002 | 0.001 | 0.000 | 0.002 | 289 | 17.2 |
| 15.0 | 0.000 | 0.000 | 0.000 | 0.050 | 0.000 | 0.000 | 0.000 | 0.000 | 0.000 | 0.001 | 0.001 | 0.000 | 0.000 | 0.001 | 131 | 7.79 |
| 15.2 | 0.000 | 0.000 | 0.000 | 0.003 | 0.000 | 0.000 | 0.000 | 0.000 | 0.000 | 0.000 | 0.000 | 0.000 | 0.000 | 0.000 | 40.4 | 2.4 |
| 16.0 | 0.000 | 0.000 | 0.000 | 0.000 | 0.000 | 0.009 | 0.000 | 0.000 | 0.000 | 0.000 | 0.000 | 0.000 | 0.000 | 0.007 | 611 | 23 |
| 16.2 | 0.000 | 0.000 | 0.000 | 0.006 | 0.000 | 0.188 | 0.000 | 0.000 | 0.000 | 0.000 | 0.000 | 0.000 | 0.000 | 0.193 | 2020 | 76.6 |
| 16.4 | 0.000 | 0.000 | 0.000 | 0.026 | 0.002 | 0.655 | 0.000 | 0.000 | 0.000 | 0.000 | 0.000 | 0.000 | 0.000 | 0.996 | 3870 | 148 |
| 16.6 | 0.000 | 0.000 | 0.000 | 0.027 | 0.001 | 0.401 | 0.000 | 0.000 | 0.000 | 0.000 | 0.000 | 0.000 | 0.000 | 1.364 | 4450 | 172 |
| 16.8 | 0.000 | 0.000 | 0.000 | 0.012 | 0.001 | 0.046 | 0.000 | 0.000 | 0.000 | 0.000 | 0.000 | 0.000 | 0.000 | 0.814 | 3200 | 125 |
| 17.0 | 0.000 | 0.000 | 0.000 | 0.003 | 0.000 | 0.001 | 0.000 | 0.000 | 0.000 | 0.000 | 0.000 | 0.000 | 0.000 | 0.198 | 1480 | 58.3 |
| 17.2 | 0.000 | 0.000 | 0.000 | 0.000 | 0.000 | 0.000 | 0.000 | 0.000 | 0.000 | 0.000 | 0.000 | 0.000 | 0.000 | 0.012 | 431 | 17.1 |
| 20.4 | 0.000 | 0.000 | 0.000 | 0.000 | 0.000 | 0.000 | 0.000 | 0.031 | 0.000 | 0.000 | 0.000 | 0.000 | 0.000 | 0.000 | 229 | 15.9 |
| 20.6 | 0.000 | 0.000 | 0.000 | 0.000 | 0.000 | 0.000 | 0.000 | 0.402 | 0.000 | 0.000 | 0.000 | 0.000 | 0.000 | 0.000 | 565 | 39.2 |
| 20.8 | 0.000 | 0.000 | 0.000 | 0.000 | 0.000 | 0.000 | 0.000 | 0.925 | 0.000 | 0.000 | 0.000 | 0.000 | 0.000 | 0.000 | 759 | 52.7 |
| 21.0 | 0.000 | 0.000 | 0.000 | 0.000 | 0.000 | 0.000 | 0.000 | 0.382 | 0.000 | 0.000 | 0.000 | 0.000 | 0.000 | 0.000 | 555 | 38.5 |
| 21.2 | 0.000 | 0.000 | 0.000 | 0.000 | 0.000 | 0.000 | 0.000 | 0.028 | 0.000 | 0.000 | 0.000 | 0.000 | 0.000 | 0.000 | 221 | 15.3 |

The peaks at 1.5 keV are below. A peak's place in LAK is the energy that has the same share of the electrons above it.

| Phase | Binding energy (eV) | In LAK (eV) | Height (b/eV per atom) | Made of |
| --- | --- | --- | --- | --- |
| F2-1 | 1.4 ± <0.1 | 1.4 | 1400 | Br p 94% |
| F2-1 | 6.2 ± <0.1 | 6.2 | 830 | Hg d 98% |
| F2-1 | 7.3 ± 0.1 | 7.2 | 1970 | Cs p 93% |
| F2-1 | 14.0 ± <0.1 | 14.0 | 1400 | Br s 95% |
| F2-1 | 16.6 ± 0.1 | 16.7 | 4450 | Pb d 86%, Sr p 13% |
| F2-1 | 20.8 ± 0.1 | 20.7 | 759 | Cs s 100% |

### CsPbBr3, a competing phase

In r²SCAN, on a 6×3×2 mesh, the highest filled level is at 0.0665 eV. The settings and the last cycles are below, and then, as a sample of VASP's projections, those of the highest filled band at the first k-point. The atoms are 12 Br, 4 Cs, 4 Pb, in that order.

```
ENCUT = 500
ISMEAR = 0
SIGMA = 0.03
METAGGA = R2SCAN
LORBIT = 1
RWIGS = 1.2 1.45 1.45

       N       E                     dE             d eps       ncg     rms          rms(c)
DAV:   6    -0.520111035640E+03    0.10993E-04   -0.40040E-04  4888   0.123E-01    0.186E-02
DAV:   7    -0.520111046486E+03   -0.10846E-04   -0.50545E-05  2740   0.362E-02
   1 F= -.52011105E+03 E0= -.52011105E+03  d E =-.843934E-59

band    92 # energy   -0.05711270 # occ.  2.00000000
ion      s     py     pz     px    dxy    dyz    dz2    dxz  x2-y2  fy3x2   fxyz   fyz2    fz3   fxz2   fzx2    fx3    tot
    1  0.000  0.000  0.057  0.005  0.000  0.000  0.000  0.000  0.000  0.000  0.000  0.000  0.000  0.000  0.000  0.000  0.062
    2  0.000  0.000  0.048  0.012  0.000  0.000  0.000  0.000  0.000  0.000  0.000  0.000  0.000  0.000  0.000  0.000  0.060
    3  0.001  0.000  0.003  0.009  0.000  0.000  0.000  0.000  0.000  0.000  0.000  0.000  0.000  0.000  0.000  0.000  0.013
    4  0.001  0.000  0.003  0.009  0.000  0.000  0.000  0.000  0.000  0.000  0.000  0.000  0.000  0.000  0.000  0.000  0.013
    5  0.001  0.000  0.003  0.009  0.000  0.000  0.000  0.000  0.000  0.000  0.000  0.000  0.000  0.000  0.000  0.000  0.013
    6  0.000  0.000  0.057  0.005  0.000  0.000  0.000  0.000  0.000  0.000  0.000  0.000  0.000  0.000  0.000  0.000  0.062
    7  0.000  0.000  0.048  0.012  0.000  0.000  0.000  0.000  0.000  0.000  0.000  0.000  0.000  0.000  0.000  0.000  0.060
    8  0.000  0.000  0.048  0.012  0.000  0.000  0.000  0.000  0.000  0.000  0.000  0.000  0.000  0.000  0.000  0.000  0.060
    9  0.000  0.000  0.057  0.005  0.000  0.000  0.000  0.000  0.000  0.000  0.000  0.000  0.000  0.000  0.000  0.000  0.062
   10  0.000  0.000  0.057  0.005  0.000  0.000  0.000  0.000  0.000  0.000  0.000  0.000  0.000  0.000  0.000  0.000  0.062
   11  0.001  0.000  0.003  0.009  0.000  0.000  0.000  0.000  0.000  0.000  0.000  0.000  0.000  0.000  0.000  0.000  0.013
   12  0.000  0.000  0.048  0.012  0.000  0.000  0.000  0.000  0.000  0.000  0.000  0.000  0.000  0.000  0.000  0.000  0.060
   13  0.000  0.000  0.001  0.000  0.000  0.000  0.000  0.000  0.000  0.000  0.000  0.000  0.000  0.000  0.000  0.000  0.001
   14  0.000  0.000  0.001  0.000  0.000  0.000  0.000  0.000  0.000  0.000  0.000  0.000  0.000  0.000  0.000  0.000  0.001
   15  0.000  0.000  0.001  0.000  0.000  0.000  0.000  0.000  0.000  0.000  0.000  0.000  0.000  0.000  0.000  0.000  0.001
   16  0.000  0.000  0.001  0.000  0.000  0.000  0.000  0.000  0.000  0.000  0.000  0.000  0.000  0.000  0.000  0.000  0.001
   17  0.029  0.000  0.001  0.000  0.000  0.000  0.000  0.001  0.000  0.000  0.000  0.000  0.000  0.000  0.000  0.000  0.032
   18  0.029  0.000  0.001  0.000  0.000  0.000  0.000  0.001  0.000  0.000  0.000  0.000  0.000  0.000  0.000  0.000  0.032
   19  0.029  0.000  0.001  0.000  0.000  0.000  0.000  0.001  0.000  0.000  0.000  0.000  0.000  0.000  0.000  0.000  0.032
   20  0.029  0.000  0.001  0.000  0.000  0.000  0.000  0.001  0.000  0.000  0.000  0.000  0.000  0.000  0.000  0.000  0.032
tot    0.120  0.000  0.443  0.102  0.000  0.000  0.001  0.004  0.001  0.000  0.000  0.000  0.000  0.000  0.000  0.000  0.671
```

In LAK, on a 6×3×2 mesh, the highest filled level is at 0.1252 eV. The settings and the last cycles are below, and then, as a sample of VASP's projections, those of the highest filled band at the first k-point. The atoms are 12 Br, 4 Cs, 4 Pb, in that order.

```
ENCUT = 500
ISMEAR = 0
SIGMA = 0.03
METAGGA = LAK
LORBIT = 1
RWIGS = 1.2 1.45 1.45

       N       E                     dE             d eps       ncg     rms          rms(c)
DAV:   8     0.536635428420E+03    0.29112E-04   -0.25133E-05  2520   0.313E-02    0.174E-02
DAV:   9     0.536635435965E+03    0.75454E-05   -0.85109E-06  2072   0.281E-02
   1 F= 0.53663544E+03 E0= 0.53663544E+03  d E =-.102191E-43

band    92 # energy    0.00486258 # occ.  2.00000000
ion      s     py     pz     px    dxy    dyz    dz2    dxz  x2-y2  fy3x2   fxyz   fyz2    fz3   fxz2   fzx2    fx3    tot
    1  0.000  0.000  0.057  0.005  0.000  0.000  0.000  0.000  0.000  0.000  0.000  0.000  0.000  0.000  0.000  0.000  0.062
    2  0.000  0.000  0.048  0.012  0.000  0.000  0.000  0.000  0.000  0.000  0.000  0.000  0.000  0.000  0.000  0.000  0.060
    3  0.001  0.000  0.003  0.009  0.000  0.000  0.000  0.000  0.000  0.000  0.000  0.000  0.000  0.000  0.000  0.000  0.013
    4  0.001  0.000  0.003  0.009  0.000  0.000  0.000  0.000  0.000  0.000  0.000  0.000  0.000  0.000  0.000  0.000  0.013
    5  0.001  0.000  0.003  0.009  0.000  0.000  0.000  0.000  0.000  0.000  0.000  0.000  0.000  0.000  0.000  0.000  0.013
    6  0.000  0.000  0.057  0.005  0.000  0.000  0.000  0.000  0.000  0.000  0.000  0.000  0.000  0.000  0.000  0.000  0.062
    7  0.000  0.000  0.048  0.012  0.000  0.000  0.000  0.000  0.000  0.000  0.000  0.000  0.000  0.000  0.000  0.000  0.060
    8  0.000  0.000  0.048  0.012  0.000  0.000  0.000  0.000  0.000  0.000  0.000  0.000  0.000  0.000  0.000  0.000  0.060
    9  0.000  0.000  0.057  0.005  0.000  0.000  0.000  0.000  0.000  0.000  0.000  0.000  0.000  0.000  0.000  0.000  0.062
   10  0.000  0.000  0.057  0.005  0.000  0.000  0.000  0.000  0.000  0.000  0.000  0.000  0.000  0.000  0.000  0.000  0.062
   11  0.001  0.000  0.003  0.009  0.000  0.000  0.000  0.000  0.000  0.000  0.000  0.000  0.000  0.000  0.000  0.000  0.013
   12  0.000  0.000  0.048  0.012  0.000  0.000  0.000  0.000  0.000  0.000  0.000  0.000  0.000  0.000  0.000  0.000  0.060
   13  0.000  0.000  0.001  0.000  0.000  0.000  0.000  0.000  0.000  0.000  0.000  0.000  0.000  0.000  0.000  0.000  0.001
   14  0.000  0.000  0.001  0.000  0.000  0.000  0.000  0.000  0.000  0.000  0.000  0.000  0.000  0.000  0.000  0.000  0.001
   15  0.000  0.000  0.001  0.000  0.000  0.000  0.000  0.000  0.000  0.000  0.000  0.000  0.000  0.000  0.000  0.000  0.001
   16  0.000  0.000  0.001  0.000  0.000  0.000  0.000  0.000  0.000  0.000  0.000  0.000  0.000  0.000  0.000  0.000  0.001
   17  0.029  0.000  0.002  0.000  0.000  0.000  0.000  0.001  0.000  0.000  0.000  0.000  0.000  0.000  0.000  0.000  0.032
   18  0.029  0.000  0.002  0.000  0.000  0.000  0.000  0.001  0.000  0.000  0.000  0.000  0.000  0.000  0.000  0.000  0.032
   19  0.029  0.000  0.002  0.000  0.000  0.000  0.000  0.001  0.000  0.000  0.000  0.000  0.000  0.000  0.000  0.000  0.032
   20  0.029  0.000  0.002  0.000  0.000  0.000  0.000  0.001  0.000  0.000  0.000  0.000  0.000  0.000  0.000  0.000  0.032
tot    0.119  0.000  0.442  0.102  0.000  0.000  0.001  0.004  0.001  0.000  0.000  0.000  0.000  0.000  0.000  0.000  0.669
```

The filled states of r²SCAN, per eV and atom, summed from VASP's projections with a Gaussian of standard deviation 0.15 eV, and the two spectra in barns per eV and atom, are below. Rows with next to no filled states are left out.

| Binding energy (eV) | Br s | Br p | Cs s | Cs p | Cs d | Pb s | Pb p | Pb d | At 1.5 keV | At 6 keV |
| --- | --- | --- | --- | --- | --- | --- | --- | --- | --- | --- |
| -0.4 | 0.000 | 0.001 | 0.000 | 0.000 | 0.000 | 0.000 | 0.000 | 0.000 | 31.6 | 1.1 |
| -0.2 | 0.000 | 0.029 | 0.000 | 0.000 | 0.000 | 0.007 | 0.000 | 0.000 | 123 | 4.28 |
| 0.0 | 0.001 | 0.197 | 0.000 | 0.001 | 0.000 | 0.048 | 0.002 | 0.000 | 285 | 9.88 |
| 0.2 | 0.001 | 0.358 | 0.000 | 0.002 | 0.000 | 0.086 | 0.004 | 0.001 | 420 | 14.4 |
| 0.4 | 0.001 | 0.287 | 0.000 | 0.002 | 0.000 | 0.067 | 0.004 | 0.001 | 491 | 16.3 |
| 0.6 | 0.001 | 0.293 | 0.000 | 0.003 | 0.001 | 0.033 | 0.003 | 0.001 | 681 | 20.7 |
| 0.8 | 0.001 | 0.794 | 0.000 | 0.014 | 0.002 | 0.013 | 0.004 | 0.004 | 1120 | 32.3 |
| 1.0 | 0.001 | 1.394 | 0.001 | 0.029 | 0.005 | 0.007 | 0.007 | 0.009 | 1570 | 44.4 |
| 1.2 | 0.001 | 1.436 | 0.001 | 0.031 | 0.005 | 0.006 | 0.009 | 0.013 | 1660 | 47.1 |
| 1.4 | 0.001 | 1.020 | 0.002 | 0.021 | 0.003 | 0.005 | 0.010 | 0.012 | 1400 | 39.8 |
| 1.6 | 0.002 | 0.687 | 0.002 | 0.013 | 0.001 | 0.003 | 0.016 | 0.007 | 1040 | 30.2 |
| 1.8 | 0.002 | 0.526 | 0.002 | 0.008 | 0.001 | 0.002 | 0.033 | 0.004 | 810 | 24.1 |
| 2.0 | 0.002 | 0.479 | 0.001 | 0.008 | 0.001 | 0.001 | 0.047 | 0.003 | 707 | 21.6 |
| 2.2 | 0.003 | 0.471 | 0.001 | 0.008 | 0.001 | 0.001 | 0.056 | 0.002 | 670 | 20.9 |
| 2.4 | 0.003 | 0.467 | 0.001 | 0.009 | 0.001 | 0.001 | 0.061 | 0.002 | 627 | 19.8 |
| 2.6 | 0.003 | 0.379 | 0.000 | 0.008 | 0.001 | 0.001 | 0.055 | 0.001 | 538 | 17.1 |
| 2.8 | 0.003 | 0.304 | 0.000 | 0.007 | 0.000 | 0.000 | 0.048 | 0.001 | 395 | 12.7 |
| 3.0 | 0.001 | 0.126 | 0.000 | 0.003 | 0.000 | 0.000 | 0.020 | 0.000 | 221 | 7.14 |
| 3.2 | 0.000 | 0.016 | 0.000 | 0.000 | 0.000 | 0.000 | 0.003 | 0.000 | 83.4 | 2.7 |
| 3.4 | 0.000 | 0.001 | 0.000 | 0.000 | 0.000 | 0.000 | 0.000 | 0.000 | 19.5 | 0.632 |
| 6.2 | 0.000 | 0.000 | 0.000 | 0.001 | 0.000 | 0.000 | 0.000 | 0.000 | 95.5 | 4.87 |
| 6.4 | 0.001 | 0.001 | 0.000 | 0.055 | 0.000 | 0.009 | 0.000 | 0.000 | 451 | 23 |
| 6.6 | 0.012 | 0.012 | 0.000 | 0.668 | 0.000 | 0.088 | 0.000 | 0.000 | 1220 | 62.3 |
| 6.8 | 0.027 | 0.039 | 0.000 | 1.865 | 0.000 | 0.250 | 0.000 | 0.000 | 1940 | 99.6 |
| 7.0 | 0.026 | 0.058 | 0.000 | 1.405 | 0.000 | 0.387 | 0.000 | 0.000 | 1860 | 97 |
| 7.2 | 0.014 | 0.043 | 0.000 | 0.410 | 0.000 | 0.315 | 0.000 | 0.000 | 1110 | 59.9 |
| 7.4 | 0.003 | 0.011 | 0.000 | 0.055 | 0.000 | 0.087 | 0.000 | 0.000 | 434 | 24.1 |
| 7.6 | 0.000 | 0.001 | 0.000 | 0.002 | 0.000 | 0.006 | 0.000 | 0.000 | 110 | 6.32 |
| 13.0 | 0.001 | 0.000 | 0.000 | 0.000 | 0.000 | 0.000 | 0.000 | 0.000 | 90.1 | 5.28 |
| 13.2 | 0.060 | 0.000 | 0.000 | 0.000 | 0.000 | 0.000 | 0.000 | 0.002 | 393 | 23.1 |
| 13.4 | 0.576 | 0.000 | 0.000 | 0.001 | 0.000 | 0.002 | 0.001 | 0.021 | 1000 | 58.9 |
| 13.6 | 1.303 | 0.000 | 0.000 | 0.001 | 0.000 | 0.004 | 0.003 | 0.042 | 1570 | 92.6 |
| 13.8 | 1.236 | 0.000 | 0.000 | 0.001 | 0.000 | 0.006 | 0.004 | 0.025 | 1630 | 96.7 |
| 14.0 | 0.838 | 0.000 | 0.000 | 0.001 | 0.000 | 0.010 | 0.002 | 0.008 | 1190 | 71.3 |
| 14.2 | 0.304 | 0.000 | 0.000 | 0.000 | 0.000 | 0.007 | 0.001 | 0.001 | 623 | 37.3 |
| 14.4 | 0.043 | 0.000 | 0.000 | 0.000 | 0.000 | 0.001 | 0.000 | 0.000 | 221 | 13.3 |
| 14.6 | 0.001 | 0.000 | 0.000 | 0.000 | 0.000 | 0.000 | 0.000 | 0.000 | 50.7 | 3.06 |
| 15.6 | 0.000 | 0.000 | 0.000 | 0.000 | 0.000 | 0.000 | 0.000 | 0.001 | 495 | 19.7 |
| 15.8 | 0.000 | 0.000 | 0.000 | 0.000 | 0.000 | 0.000 | 0.000 | 0.076 | 2570 | 102 |
| 16.0 | 0.005 | 0.000 | 0.000 | 0.000 | 0.000 | 0.000 | 0.000 | 1.402 | 7300 | 290 |
| 16.2 | 0.026 | 0.001 | 0.000 | 0.000 | 0.000 | 0.000 | 0.000 | 4.728 | 11300 | 451 |
| 16.4 | 0.026 | 0.001 | 0.000 | 0.000 | 0.000 | 0.000 | 0.000 | 3.009 | 9630 | 384 |
| 16.6 | 0.005 | 0.000 | 0.000 | 0.000 | 0.000 | 0.000 | 0.000 | 0.370 | 4490 | 179 |
| 16.8 | 0.000 | 0.000 | 0.000 | 0.000 | 0.000 | 0.000 | 0.000 | 0.009 | 1150 | 45.8 |
| 19.8 | 0.000 | 0.000 | 0.001 | 0.000 | 0.000 | 0.000 | 0.000 | 0.000 | 71.7 | 4.97 |
| 20.0 | 0.000 | 0.000 | 0.058 | 0.000 | 0.000 | 0.000 | 0.000 | 0.000 | 290 | 20.1 |
| 20.2 | 0.000 | 0.000 | 0.554 | 0.000 | 0.000 | 0.000 | 0.000 | 0.000 | 635 | 44 |
| 20.4 | 0.000 | 0.000 | 0.897 | 0.000 | 0.000 | 0.000 | 0.000 | 0.000 | 750 | 52.1 |
| 20.6 | 0.000 | 0.000 | 0.247 | 0.000 | 0.000 | 0.000 | 0.000 | 0.000 | 479 | 33.3 |
| 20.8 | 0.000 | 0.000 | 0.012 | 0.000 | 0.000 | 0.000 | 0.000 | 0.000 | 166 | 11.5 |

The peaks at 1.5 keV are below. A peak's place in LAK is the energy that has the same share of the electrons above it.

| Phase | Binding energy (eV) | In LAK (eV) | Height (b/eV per atom) | Made of |
| --- | --- | --- | --- | --- |
| CsPbBr3 | 1.1 ± <0.1 | 1.1 | 1670 | Br p 94% |
| CsPbBr3 | 6.9 ± 0.1 | 6.8 | 2010 | Cs p 84%, Pb s 12% |
| CsPbBr3 | 13.7 ± <0.1 | 13.7 | 1680 | Br s 93% |
| CsPbBr3 | 16.2 ± 0.1 | 16.3 | 11300 | Pb d 100% |
| CsPbBr3 | 20.4 ± 0.1 | 20.3 | 750 | Cs s 100% |

### CsMnBr3, a competing phase

In r²SCAN+U, on a 4×4×4 mesh, the highest filled level is at 1.2661 eV. The settings and the last cycles are below, and then, as a sample of VASP's projections, those of the highest filled band of spin up at the first k-point. The atoms are 2 Mn, 6 Br, 2 Cs, in that order.

```
ENCUT = 500
ISMEAR = 0
SIGMA = 0.03
ISPIN = 2
LDAU = True
LDAUL = 2 -1 -1
LDAUU = 1.7 0.0 0.0
METAGGA = R2SCAN
LORBIT = 1
RWIGS = 1.39 1.2 1.45

       N       E                     dE             d eps       ncg     rms          rms(c)
DAV:  18    -0.181070976816E+03   -0.37974E-04   -0.13684E-05  2320   0.821E-02    0.661E-03
DAV:  19    -0.181070979601E+03   -0.27851E-05   -0.35582E-06  2160   0.412E-02
   1 F= -.18107098E+03 E0= -.18107098E+03  d E =-.663408E-82  mag=    10.0000

band    50 # energy    1.26607408 # occ.  1.00000000
ion      s     py     pz     px    dxy    dyz    dz2    dxz  x2-y2  fy3x2   fxyz   fyz2    fz3   fxz2   fzx2    fx3    tot
    1  0.000  0.000  0.000  0.000  0.042  0.000  0.000  0.112  0.000  0.000  0.000  0.000  0.000  0.000  0.000  0.000  0.154
    2  0.000  0.000  0.000  0.000  0.042  0.000  0.000  0.112  0.000  0.000  0.000  0.000  0.000  0.000  0.000  0.000  0.154
    3  0.000  0.016  0.000  0.097  0.000  0.000  0.000  0.000  0.000  0.000  0.000  0.000  0.000  0.000  0.000  0.000  0.114
    4  0.000  0.000  0.000  0.008  0.000  0.000  0.000  0.000  0.000  0.000  0.000  0.000  0.000  0.000  0.000  0.000  0.008
    5  0.000  0.000  0.000  0.008  0.000  0.000  0.000  0.000  0.000  0.000  0.000  0.000  0.000  0.000  0.000  0.000  0.008
    6  0.000  0.016  0.000  0.097  0.000  0.000  0.000  0.000  0.000  0.000  0.000  0.000  0.000  0.000  0.000  0.000  0.114
    7  0.000  0.016  0.000  0.097  0.000  0.000  0.000  0.000  0.000  0.000  0.000  0.000  0.000  0.000  0.000  0.000  0.114
    8  0.000  0.016  0.000  0.097  0.000  0.000  0.000  0.000  0.000  0.000  0.000  0.000  0.000  0.000  0.000  0.000  0.114
    9  0.000  0.000  0.000  0.000  0.000  0.000  0.000  0.000  0.000  0.000  0.000  0.000  0.000  0.000  0.000  0.000  0.000
   10  0.000  0.000  0.000  0.000  0.000  0.000  0.000  0.000  0.000  0.000  0.000  0.000  0.000  0.000  0.000  0.000  0.000
tot    0.002  0.065  0.000  0.403  0.085  0.000  0.000  0.224  0.000  0.000  0.000  0.000  0.000  0.000  0.000  0.000  0.779
```

In LAK+U, on a 4×4×4 mesh, the highest filled level is at 1.2954 eV. The settings and the last cycles are below, and then, as a sample of VASP's projections, those of the highest filled band of spin up at the first k-point. The atoms are 2 Mn, 6 Br, 2 Cs, in that order.

```
ENCUT = 500
ISMEAR = 0
SIGMA = 0.03
ISPIN = 2
LDAU = True
LDAUL = 2 -1 -1
LDAUU = 1.7 0.0 0.0
METAGGA = LAK
LORBIT = 1
RWIGS = 1.39 1.2 1.45

       N       E                     dE             d eps       ncg     rms          rms(c)
DAV:  19     0.158051453598E+03   -0.35310E-04   -0.10666E-05  2360   0.438E-02    0.403E-03
DAV:  20     0.158051459245E+03    0.56477E-05   -0.41517E-06  2136   0.540E-02
   1 F= 0.15805146E+03 E0= 0.15805146E+03  d E =-.468666E-17  mag=    10.0000

band    50 # energy    1.29538727 # occ.  1.00000000
ion      s     py     pz     px    dxy    dyz    dz2    dxz  x2-y2  fy3x2   fxyz   fyz2    fz3   fxz2   fzx2    fx3    tot
    1  0.000  0.000  0.000  0.000  0.042  0.000  0.000  0.113  0.000  0.000  0.000  0.000  0.000  0.000  0.000  0.000  0.155
    2  0.000  0.000  0.000  0.000  0.042  0.000  0.000  0.113  0.000  0.000  0.000  0.000  0.000  0.000  0.000  0.000  0.155
    3  0.000  0.016  0.000  0.096  0.000  0.000  0.000  0.000  0.000  0.000  0.000  0.000  0.000  0.000  0.000  0.000  0.112
    4  0.000  0.000  0.000  0.008  0.000  0.000  0.000  0.000  0.000  0.000  0.000  0.000  0.000  0.000  0.000  0.000  0.008
    5  0.000  0.000  0.000  0.008  0.000  0.000  0.000  0.000  0.000  0.000  0.000  0.000  0.000  0.000  0.000  0.000  0.008
    6  0.000  0.016  0.000  0.096  0.000  0.000  0.000  0.000  0.000  0.000  0.000  0.000  0.000  0.000  0.000  0.000  0.112
    7  0.000  0.016  0.000  0.096  0.000  0.000  0.000  0.000  0.000  0.000  0.000  0.000  0.000  0.000  0.000  0.000  0.112
    8  0.000  0.016  0.000  0.096  0.000  0.000  0.000  0.000  0.000  0.000  0.000  0.000  0.000  0.000  0.000  0.000  0.112
    9  0.000  0.000  0.000  0.000  0.000  0.000  0.000  0.000  0.000  0.000  0.000  0.000  0.000  0.000  0.000  0.000  0.000
   10  0.000  0.000  0.000  0.000  0.000  0.000  0.000  0.000  0.000  0.000  0.000  0.000  0.000  0.000  0.000  0.000  0.000
tot    0.002  0.064  0.000  0.399  0.085  0.000  0.000  0.226  0.000  0.000  0.000  0.000  0.000  0.000  0.000  0.000  0.777
```

The filled states of r²SCAN+U, per eV and atom, summed from VASP's projections with a Gaussian of standard deviation 0.15 eV, and the two spectra in barns per eV and atom, are below. Rows with next to no filled states are left out.

| Binding energy (eV) | Mn s | Mn p | Mn d | Mn f | Br s | Br p | Cs s | Cs p | At 1.5 keV | At 6 keV |
| --- | --- | --- | --- | --- | --- | --- | --- | --- | --- | --- |
| -0.4 | 0.000 | 0.000 | 0.000 | 0.000 | 0.000 | 0.001 | 0.000 | 0.000 | 10.3 | 0.248 |
| -0.2 | 0.000 | 0.000 | 0.007 | 0.000 | 0.000 | 0.011 | 0.000 | 0.000 | 40.3 | 0.973 |
| 0.0 | 0.000 | 0.000 | 0.040 | 0.000 | 0.000 | 0.058 | 0.000 | 0.000 | 106 | 2.57 |
| 0.2 | 0.000 | 0.000 | 0.093 | 0.000 | 0.001 | 0.130 | 0.000 | 0.000 | 205 | 4.96 |
| 0.4 | 0.000 | 0.001 | 0.167 | 0.000 | 0.001 | 0.229 | 0.000 | 0.001 | 302 | 7.34 |
| 0.6 | 0.000 | 0.001 | 0.195 | 0.000 | 0.002 | 0.270 | 0.000 | 0.002 | 353 | 8.7 |
| 0.8 | 0.000 | 0.000 | 0.104 | 0.000 | 0.001 | 0.189 | 0.000 | 0.001 | 408 | 10.5 |
| 1.0 | 0.000 | 0.003 | 0.023 | 0.002 | 0.001 | 0.356 | 0.000 | 0.003 | 602 | 16.1 |
| 1.2 | 0.000 | 0.008 | 0.040 | 0.004 | 0.001 | 0.790 | 0.000 | 0.008 | 893 | 24.1 |
| 1.4 | 0.001 | 0.009 | 0.084 | 0.004 | 0.002 | 0.896 | 0.000 | 0.011 | 1070 | 28.8 |
| 1.6 | 0.001 | 0.008 | 0.101 | 0.003 | 0.002 | 0.806 | 0.001 | 0.010 | 1070 | 28.6 |
| 1.8 | 0.001 | 0.007 | 0.139 | 0.003 | 0.002 | 0.747 | 0.001 | 0.011 | 972 | 25.8 |
| 2.0 | 0.002 | 0.007 | 0.175 | 0.002 | 0.002 | 0.590 | 0.001 | 0.008 | 848 | 22.1 |
| 2.2 | 0.002 | 0.012 | 0.246 | 0.001 | 0.002 | 0.456 | 0.000 | 0.006 | 771 | 19.7 |
| 2.4 | 0.002 | 0.024 | 0.289 | 0.001 | 0.003 | 0.544 | 0.001 | 0.010 | 771 | 19.6 |
| 2.6 | 0.002 | 0.030 | 0.221 | 0.001 | 0.004 | 0.543 | 0.000 | 0.013 | 774 | 19.8 |
| 2.8 | 0.003 | 0.032 | 0.217 | 0.001 | 0.003 | 0.518 | 0.001 | 0.015 | 729 | 18.6 |
| 3.0 | 0.007 | 0.025 | 0.269 | 0.001 | 0.003 | 0.420 | 0.001 | 0.013 | 632 | 15.8 |
| 3.2 | 0.006 | 0.019 | 0.280 | 0.001 | 0.003 | 0.288 | 0.001 | 0.007 | 524 | 12.6 |
| 3.4 | 0.005 | 0.015 | 0.350 | 0.000 | 0.003 | 0.208 | 0.000 | 0.006 | 487 | 11.1 |
| 3.6 | 0.012 | 0.017 | 0.526 | 0.000 | 0.004 | 0.290 | 0.000 | 0.010 | 540 | 12.1 |
| 3.8 | 0.028 | 0.011 | 0.586 | 0.000 | 0.008 | 0.356 | 0.000 | 0.008 | 581 | 13.4 |
| 4.0 | 0.037 | 0.005 | 0.423 | 0.000 | 0.010 | 0.304 | 0.000 | 0.006 | 526 | 12.7 |
| 4.2 | 0.039 | 0.004 | 0.219 | 0.000 | 0.009 | 0.226 | 0.000 | 0.005 | 395 | 10.1 |
| 4.4 | 0.029 | 0.003 | 0.081 | 0.000 | 0.005 | 0.129 | 0.000 | 0.003 | 252 | 6.82 |
| 4.6 | 0.019 | 0.002 | 0.036 | 0.000 | 0.004 | 0.061 | 0.000 | 0.001 | 145 | 4.14 |
| 4.8 | 0.015 | 0.001 | 0.030 | 0.000 | 0.003 | 0.043 | 0.000 | 0.001 | 82.4 | 2.43 |
| 5.0 | 0.006 | 0.000 | 0.012 | 0.000 | 0.001 | 0.018 | 0.000 | 0.000 | 42.2 | 1.26 |
| 5.2 | 0.001 | 0.000 | 0.002 | 0.000 | 0.000 | 0.003 | 0.000 | 0.000 | 16 | 0.482 |
| 7.0 | 0.000 | 0.000 | 0.000 | 0.000 | 0.000 | 0.000 | 0.000 | 0.043 | 442 | 21.5 |
| 7.2 | 0.000 | 0.000 | 0.000 | 0.000 | 0.002 | 0.005 | 0.000 | 0.716 | 1220 | 59.3 |
| 7.4 | 0.000 | 0.000 | 0.001 | 0.000 | 0.006 | 0.017 | 0.000 | 2.241 | 1840 | 89.6 |
| 7.6 | 0.000 | 0.000 | 0.001 | 0.000 | 0.003 | 0.012 | 0.000 | 1.318 | 1520 | 74 |
| 7.8 | 0.000 | 0.000 | 0.000 | 0.000 | 0.000 | 0.002 | 0.000 | 0.147 | 689 | 33.5 |
| 8.0 | 0.000 | 0.000 | 0.000 | 0.000 | 0.000 | 0.000 | 0.000 | 0.003 | 171 | 8.29 |
| 13.8 | 0.000 | 0.000 | 0.000 | 0.000 | 0.007 | 0.000 | 0.000 | 0.000 | 170 | 10.2 |
| 14.0 | 0.000 | 0.001 | 0.002 | 0.000 | 0.179 | 0.000 | 0.000 | 0.000 | 620 | 37.3 |
| 14.2 | 0.000 | 0.005 | 0.008 | 0.001 | 1.033 | 0.001 | 0.000 | 0.000 | 1320 | 79.5 |
| 14.4 | 0.002 | 0.011 | 0.010 | 0.002 | 1.650 | 0.002 | 0.000 | 0.001 | 1700 | 102 |
| 14.6 | 0.006 | 0.007 | 0.003 | 0.001 | 0.954 | 0.002 | 0.000 | 0.001 | 1390 | 83.7 |
| 14.8 | 0.008 | 0.002 | 0.000 | 0.000 | 0.442 | 0.001 | 0.000 | 0.001 | 800 | 48.1 |
| 15.0 | 0.004 | 0.000 | 0.000 | 0.000 | 0.150 | 0.000 | 0.000 | 0.000 | 347 | 20.9 |
| 15.2 | 0.000 | 0.000 | 0.000 | 0.000 | 0.015 | 0.000 | 0.000 | 0.000 | 110 | 6.6 |
| 20.4 | 0.000 | 0.000 | 0.000 | 0.000 | 0.000 | 0.000 | 0.002 | 0.000 | 85.6 | 5.94 |
| 20.6 | 0.000 | 0.000 | 0.000 | 0.000 | 0.000 | 0.000 | 0.080 | 0.000 | 325 | 22.6 |
| 20.8 | 0.000 | 0.000 | 0.000 | 0.000 | 0.000 | 0.000 | 0.635 | 0.000 | 666 | 46.2 |
| 21.0 | 0.000 | 0.000 | 0.000 | 0.000 | 0.000 | 0.000 | 0.852 | 0.000 | 737 | 51.2 |
| 21.2 | 0.000 | 0.000 | 0.000 | 0.000 | 0.000 | 0.000 | 0.193 | 0.000 | 441 | 30.6 |
| 21.4 | 0.000 | 0.000 | 0.000 | 0.000 | 0.000 | 0.000 | 0.007 | 0.000 | 142 | 9.88 |

The peaks at 1.5 keV are below. A peak's place in LAK is the energy that has the same share of the electrons above it.

| Phase | Binding energy (eV) | In LAK (eV) | Height (b/eV per atom) | Made of |
| --- | --- | --- | --- | --- |
| CsMnBr3 | 1.5 ± <0.1 | 1.5 | 1090 | Br p 95% |
| CsMnBr3 | 3.8 ± <0.1 | 3.8 | 581 | Br p 68%, Mn d 24% |
| CsMnBr3 | 7.4 ± 0.1 | 7.3 | 1840 | Cs p 99% |
| CsMnBr3 | 14.4 ± <0.1 | 14.4 | 1700 | Br s 99% |
| CsMnBr3 | 20.9 ± 0.1 | 20.8 | 757 | Cs s 100% |

### CsSr2Br5, a competing phase

In r²SCAN, on a 3×3×2 mesh, the highest filled level is at 0.4150 eV. The settings and the last cycles are below, and then, as a sample of VASP's projections, those of the highest filled band at the first k-point. The atoms are 20 Br, 8 Sr, 4 Cs, in that order.

```
ENCUT = 500
ISMEAR = 0
SIGMA = 0.03
METAGGA = R2SCAN
LORBIT = 1
RWIGS = 1.2 1.45 1.45

       N       E                     dE             d eps       ncg     rms          rms(c)
DAV:   5    -0.605826958106E+03   -0.10579E-03   -0.39880E-04  3230   0.625E-02    0.132E-01
DAV:   6    -0.605826962881E+03   -0.47756E-05   -0.11508E-04  2456   0.266E-02
   1 F= -.60582696E+03 E0= -.60582696E+03  d E =-.907304E-32

band   128 # energy    0.41500195 # occ.  2.00000000
ion      s     py     pz     px    dxy    dyz    dz2    dxz  x2-y2  fy3x2   fxyz   fyz2    fz3   fxz2   fzx2    fx3    tot
    1  0.000  0.050  0.007  0.004  0.000  0.000  0.000  0.000  0.000  0.000  0.000  0.000  0.000  0.000  0.000  0.000  0.062
    2  0.000  0.050  0.007  0.004  0.000  0.000  0.000  0.000  0.000  0.000  0.000  0.000  0.000  0.000  0.000  0.000  0.062
    3  0.000  0.050  0.007  0.004  0.000  0.000  0.000  0.000  0.000  0.000  0.000  0.000  0.000  0.000  0.000  0.000  0.062
    4  0.000  0.050  0.007  0.004  0.000  0.000  0.000  0.000  0.000  0.000  0.000  0.000  0.000  0.000  0.000  0.000  0.062
    5  0.000  0.010  0.002  0.002  0.000  0.000  0.000  0.000  0.000  0.000  0.000  0.000  0.000  0.000  0.000  0.000  0.014
    6  0.000  0.010  0.002  0.002  0.000  0.000  0.000  0.000  0.000  0.000  0.000  0.000  0.000  0.000  0.000  0.000  0.014
    7  0.000  0.010  0.002  0.002  0.000  0.000  0.000  0.000  0.000  0.000  0.000  0.000  0.000  0.000  0.000  0.000  0.014
    8  0.000  0.010  0.002  0.002  0.000  0.000  0.000  0.000  0.000  0.000  0.000  0.000  0.000  0.000  0.000  0.000  0.014
    9  0.000  0.010  0.000  0.000  0.000  0.000  0.000  0.000  0.000  0.000  0.000  0.000  0.000  0.000  0.000  0.000  0.010
   10  0.000  0.010  0.000  0.000  0.000  0.000  0.000  0.000  0.000  0.000  0.000  0.000  0.000  0.000  0.000  0.000  0.010
   11  0.000  0.010  0.000  0.000  0.000  0.000  0.000  0.000  0.000  0.000  0.000  0.000  0.000  0.000  0.000  0.000  0.010
   12  0.000  0.010  0.000  0.000  0.000  0.000  0.000  0.000  0.000  0.000  0.000  0.000  0.000  0.000  0.000  0.000  0.010
   13  0.000  0.029  0.001  0.004  0.000  0.000  0.000  0.000  0.000  0.000  0.000  0.000  0.000  0.000  0.000  0.000  0.034
   14  0.000  0.029  0.001  0.004  0.000  0.000  0.000  0.000  0.000  0.000  0.000  0.000  0.000  0.000  0.000  0.000  0.034
   15  0.000  0.029  0.001  0.004  0.000  0.000  0.000  0.000  0.000  0.000  0.000  0.000  0.000  0.000  0.000  0.000  0.034
   16  0.000  0.029  0.001  0.004  0.000  0.000  0.000  0.000  0.000  0.000  0.000  0.000  0.000  0.000  0.000  0.000  0.034
   17  0.000  0.031  0.002  0.000  0.000  0.000  0.000  0.000  0.000  0.000  0.000  0.000  0.000  0.000  0.000  0.000  0.033
   18  0.000  0.031  0.002  0.000  0.000  0.000  0.000  0.000  0.000  0.000  0.000  0.000  0.000  0.000  0.000  0.000  0.033
   19  0.000  0.031  0.002  0.000  0.000  0.000  0.000  0.000  0.000  0.000  0.000  0.000  0.000  0.000  0.000  0.000  0.033
   20  0.000  0.031  0.002  0.000  0.000  0.000  0.000  0.000  0.000  0.000  0.000  0.000  0.000  0.000  0.000  0.000  0.033
   21  0.000  0.000  0.000  0.000  0.000  0.000  0.000  0.000  0.000  0.000  0.000  0.000  0.000  0.000  0.000  0.000  0.001
   22  0.000  0.000  0.000  0.000  0.000  0.000  0.000  0.000  0.000  0.000  0.000  0.000  0.000  0.000  0.000  0.000  0.001
   23  0.000  0.000  0.000  0.000  0.000  0.000  0.000  0.000  0.000  0.000  0.000  0.000  0.000  0.000  0.000  0.000  0.001
   24  0.000  0.000  0.000  0.000  0.000  0.000  0.000  0.000  0.000  0.000  0.000  0.000  0.000  0.000  0.000  0.000  0.001
   25  0.000  0.001  0.000  0.000  0.000  0.000  0.000  0.000  0.000  0.000  0.000  0.000  0.000  0.000  0.000  0.000  0.002
   26  0.000  0.001  0.000  0.000  0.000  0.000  0.000  0.000  0.000  0.000  0.000  0.000  0.000  0.000  0.000  0.000  0.002
   27  0.000  0.001  0.000  0.000  0.000  0.000  0.000  0.000  0.000  0.000  0.000  0.000  0.000  0.000  0.000  0.000  0.002
   28  0.000  0.001  0.000  0.000  0.000  0.000  0.000  0.000  0.000  0.000  0.000  0.000  0.000  0.000  0.000  0.000  0.002
   29  0.000  0.001  0.000  0.000  0.000  0.000  0.000  0.000  0.000  0.000  0.000  0.000  0.000  0.000  0.000  0.000  0.002
   30  0.000  0.001  0.000  0.000  0.000  0.000  0.000  0.000  0.000  0.000  0.000  0.000  0.000  0.000  0.000  0.000  0.002
   31  0.000  0.001  0.000  0.000  0.000  0.000  0.000  0.000  0.000  0.000  0.000  0.000  0.000  0.000  0.000  0.000  0.002
   32  0.000  0.001  0.000  0.000  0.000  0.000  0.000  0.000  0.000  0.000  0.000  0.000  0.000  0.000  0.000  0.000  0.002
tot    0.000  0.533  0.051  0.041  0.000  0.001  0.001  0.000  0.002  0.000  0.000  0.000  0.000  0.000  0.000  0.000  0.631
```

In LAK, on a 3×3×2 mesh, the highest filled level is at 0.4536 eV. The settings and the last cycles are below, and then, as a sample of VASP's projections, those of the highest filled band at the first k-point. The atoms are 20 Br, 8 Sr, 4 Cs, in that order.

```
ENCUT = 500
ISMEAR = 0
SIGMA = 0.03
METAGGA = LAK
LORBIT = 1
RWIGS = 1.2 1.45 1.45

       N       E                     dE             d eps       ncg     rms          rms(c)
DAV:  10     0.536097737000E+03   -0.39793E-04   -0.48226E-04  2944   0.531E-02    0.580E-01
DAV:  11     0.536097728174E+03   -0.88263E-05   -0.24807E-05  1672   0.199E-02
   1 F= 0.53609773E+03 E0= 0.53609773E+03  d E =-.216965E-11

band   128 # energy    0.45363864 # occ.  2.00000000
ion      s     py     pz     px    dxy    dyz    dz2    dxz  x2-y2  fy3x2   fxyz   fyz2    fz3   fxz2   fzx2    fx3    tot
    1  0.000  0.050  0.007  0.004  0.000  0.000  0.000  0.000  0.000  0.000  0.000  0.000  0.000  0.000  0.000  0.000  0.062
    2  0.000  0.050  0.007  0.004  0.000  0.000  0.000  0.000  0.000  0.000  0.000  0.000  0.000  0.000  0.000  0.000  0.062
    3  0.000  0.050  0.007  0.004  0.000  0.000  0.000  0.000  0.000  0.000  0.000  0.000  0.000  0.000  0.000  0.000  0.062
    4  0.000  0.050  0.007  0.004  0.000  0.000  0.000  0.000  0.000  0.000  0.000  0.000  0.000  0.000  0.000  0.000  0.062
    5  0.000  0.009  0.002  0.002  0.000  0.000  0.000  0.000  0.000  0.000  0.000  0.000  0.000  0.000  0.000  0.000  0.013
    6  0.000  0.009  0.002  0.002  0.000  0.000  0.000  0.000  0.000  0.000  0.000  0.000  0.000  0.000  0.000  0.000  0.013
    7  0.000  0.009  0.002  0.002  0.000  0.000  0.000  0.000  0.000  0.000  0.000  0.000  0.000  0.000  0.000  0.000  0.013
    8  0.000  0.009  0.002  0.002  0.000  0.000  0.000  0.000  0.000  0.000  0.000  0.000  0.000  0.000  0.000  0.000  0.013
    9  0.000  0.010  0.000  0.000  0.000  0.000  0.000  0.000  0.000  0.000  0.000  0.000  0.000  0.000  0.000  0.000  0.010
   10  0.000  0.010  0.000  0.000  0.000  0.000  0.000  0.000  0.000  0.000  0.000  0.000  0.000  0.000  0.000  0.000  0.010
   11  0.000  0.010  0.000  0.000  0.000  0.000  0.000  0.000  0.000  0.000  0.000  0.000  0.000  0.000  0.000  0.000  0.010
   12  0.000  0.010  0.000  0.000  0.000  0.000  0.000  0.000  0.000  0.000  0.000  0.000  0.000  0.000  0.000  0.000  0.010
   13  0.000  0.030  0.001  0.004  0.000  0.000  0.000  0.000  0.000  0.000  0.000  0.000  0.000  0.000  0.000  0.000  0.035
   14  0.000  0.030  0.001  0.004  0.000  0.000  0.000  0.000  0.000  0.000  0.000  0.000  0.000  0.000  0.000  0.000  0.035
   15  0.000  0.030  0.001  0.004  0.000  0.000  0.000  0.000  0.000  0.000  0.000  0.000  0.000  0.000  0.000  0.000  0.035
   16  0.000  0.030  0.001  0.004  0.000  0.000  0.000  0.000  0.000  0.000  0.000  0.000  0.000  0.000  0.000  0.000  0.035
   17  0.000  0.031  0.002  0.000  0.000  0.000  0.000  0.000  0.000  0.000  0.000  0.000  0.000  0.000  0.000  0.000  0.033
   18  0.000  0.031  0.002  0.000  0.000  0.000  0.000  0.000  0.000  0.000  0.000  0.000  0.000  0.000  0.000  0.000  0.033
   19  0.000  0.031  0.002  0.000  0.000  0.000  0.000  0.000  0.000  0.000  0.000  0.000  0.000  0.000  0.000  0.000  0.033
   20  0.000  0.031  0.002  0.000  0.000  0.000  0.000  0.000  0.000  0.000  0.000  0.000  0.000  0.000  0.000  0.000  0.033
   21  0.000  0.000  0.000  0.000  0.000  0.000  0.000  0.000  0.000  0.000  0.000  0.000  0.000  0.000  0.000  0.000  0.001
   22  0.000  0.000  0.000  0.000  0.000  0.000  0.000  0.000  0.000  0.000  0.000  0.000  0.000  0.000  0.000  0.000  0.001
   23  0.000  0.000  0.000  0.000  0.000  0.000  0.000  0.000  0.000  0.000  0.000  0.000  0.000  0.000  0.000  0.000  0.001
   24  0.000  0.000  0.000  0.000  0.000  0.000  0.000  0.000  0.000  0.000  0.000  0.000  0.000  0.000  0.000  0.000  0.001
   25  0.000  0.001  0.000  0.000  0.000  0.000  0.000  0.000  0.000  0.000  0.000  0.000  0.000  0.000  0.000  0.000  0.002
   26  0.000  0.001  0.000  0.000  0.000  0.000  0.000  0.000  0.000  0.000  0.000  0.000  0.000  0.000  0.000  0.000  0.002
   27  0.000  0.001  0.000  0.000  0.000  0.000  0.000  0.000  0.000  0.000  0.000  0.000  0.000  0.000  0.000  0.000  0.002
   28  0.000  0.001  0.000  0.000  0.000  0.000  0.000  0.000  0.000  0.000  0.000  0.000  0.000  0.000  0.000  0.000  0.002
   29  0.000  0.001  0.000  0.000  0.000  0.000  0.000  0.000  0.000  0.000  0.000  0.000  0.000  0.000  0.000  0.000  0.002
   30  0.000  0.001  0.000  0.000  0.000  0.000  0.000  0.000  0.000  0.000  0.000  0.000  0.000  0.000  0.000  0.000  0.002
   31  0.000  0.001  0.000  0.000  0.000  0.000  0.000  0.000  0.000  0.000  0.000  0.000  0.000  0.000  0.000  0.000  0.002
   32  0.000  0.001  0.000  0.000  0.000  0.000  0.000  0.000  0.000  0.000  0.000  0.000  0.000  0.000  0.000  0.000  0.002
tot    0.000  0.530  0.051  0.042  0.000  0.001  0.001  0.000  0.002  0.000  0.000  0.000  0.000  0.000  0.000  0.000  0.629
```

The filled states of r²SCAN, per eV and atom, summed from VASP's projections with a Gaussian of standard deviation 0.15 eV, and the two spectra in barns per eV and atom, are below. Rows with next to no filled states are left out.

| Binding energy (eV) | Br s | Br p | Sr s | Sr p | Sr d | Cs s | Cs p | At 1.5 keV | At 6 keV |
| --- | --- | --- | --- | --- | --- | --- | --- | --- | --- |
| -0.4 | 0.000 | 0.002 | 0.000 | 0.000 | 0.000 | 0.000 | 0.000 | 49.3 | 1.35 |
| -0.2 | 0.000 | 0.055 | 0.000 | 0.000 | 0.001 | 0.000 | 0.001 | 195 | 5.36 |
| 0.0 | 0.000 | 0.328 | 0.000 | 0.002 | 0.004 | 0.000 | 0.003 | 498 | 13.6 |
| 0.2 | 0.000 | 0.719 | 0.000 | 0.004 | 0.009 | 0.000 | 0.006 | 888 | 24.3 |
| 0.4 | 0.001 | 1.013 | 0.000 | 0.006 | 0.015 | 0.000 | 0.008 | 1210 | 33.1 |
| 0.6 | 0.001 | 1.128 | 0.001 | 0.007 | 0.020 | 0.000 | 0.009 | 1360 | 37.2 |
| 0.8 | 0.001 | 1.037 | 0.001 | 0.008 | 0.021 | 0.000 | 0.010 | 1360 | 37.3 |
| 1.0 | 0.002 | 0.983 | 0.002 | 0.009 | 0.022 | 0.000 | 0.013 | 1310 | 36 |
| 1.2 | 0.003 | 0.978 | 0.003 | 0.011 | 0.022 | 0.001 | 0.017 | 1230 | 33.9 |
| 1.4 | 0.003 | 0.810 | 0.004 | 0.011 | 0.017 | 0.001 | 0.017 | 1090 | 30.2 |
| 1.6 | 0.003 | 0.657 | 0.004 | 0.011 | 0.013 | 0.001 | 0.013 | 936 | 26.1 |
| 1.8 | 0.003 | 0.582 | 0.003 | 0.012 | 0.012 | 0.001 | 0.010 | 829 | 23.1 |
| 2.0 | 0.003 | 0.579 | 0.005 | 0.012 | 0.013 | 0.001 | 0.007 | 759 | 21.2 |
| 2.2 | 0.003 | 0.525 | 0.008 | 0.009 | 0.011 | 0.001 | 0.005 | 655 | 18.3 |
| 2.4 | 0.002 | 0.381 | 0.011 | 0.004 | 0.006 | 0.000 | 0.004 | 472 | 13.3 |
| 2.6 | 0.001 | 0.144 | 0.005 | 0.001 | 0.002 | 0.000 | 0.001 | 252 | 7.15 |
| 2.8 | 0.000 | 0.015 | 0.001 | 0.000 | 0.000 | 0.000 | 0.000 | 90 | 2.56 |
| 6.0 | 0.000 | 0.000 | 0.000 | 0.000 | 0.000 | 0.000 | 0.014 | 179 | 8.7 |
| 6.2 | 0.001 | 0.002 | 0.000 | 0.000 | 0.000 | 0.000 | 0.247 | 566 | 27.5 |
| 6.4 | 0.004 | 0.011 | 0.000 | 0.000 | 0.000 | 0.000 | 1.042 | 1020 | 49.6 |
| 6.6 | 0.006 | 0.014 | 0.000 | 0.000 | 0.000 | 0.000 | 1.132 | 1060 | 51.3 |
| 6.8 | 0.002 | 0.004 | 0.000 | 0.000 | 0.000 | 0.000 | 0.311 | 624 | 30.3 |
| 7.0 | 0.000 | 0.000 | 0.000 | 0.000 | 0.000 | 0.000 | 0.019 | 210 | 10.2 |
| 12.4 | 0.001 | 0.000 | 0.000 | 0.000 | 0.000 | 0.000 | 0.000 | 45.5 | 2.68 |
| 12.6 | 0.028 | 0.000 | 0.000 | 0.001 | 0.000 | 0.000 | 0.000 | 222 | 13.1 |
| 12.8 | 0.295 | 0.000 | 0.000 | 0.011 | 0.000 | 0.000 | 0.000 | 672 | 39.6 |
| 13.0 | 0.927 | 0.000 | 0.000 | 0.039 | 0.001 | 0.000 | 0.001 | 1320 | 77.5 |
| 13.2 | 1.469 | 0.000 | 0.000 | 0.065 | 0.001 | 0.000 | 0.001 | 1720 | 101 |
| 13.4 | 1.127 | 0.000 | 0.001 | 0.054 | 0.001 | 0.000 | 0.001 | 1520 | 89.4 |
| 13.6 | 0.534 | 0.000 | 0.001 | 0.026 | 0.000 | 0.000 | 0.000 | 936 | 55 |
| 13.8 | 0.144 | 0.000 | 0.000 | 0.006 | 0.000 | 0.000 | 0.000 | 405 | 23.8 |
| 14.0 | 0.013 | 0.000 | 0.000 | 0.000 | 0.000 | 0.000 | 0.000 | 120 | 7.06 |
| 15.4 | 0.000 | 0.000 | 0.000 | 0.016 | 0.000 | 0.000 | 0.000 | 395 | 12.2 |
| 15.6 | 0.004 | 0.000 | 0.000 | 0.371 | 0.000 | 0.000 | 0.000 | 1370 | 42.5 |
| 15.8 | 0.027 | 0.002 | 0.000 | 1.878 | 0.000 | 0.000 | 0.000 | 2780 | 86.4 |
| 16.0 | 0.049 | 0.002 | 0.000 | 2.710 | 0.000 | 0.000 | 0.000 | 3380 | 105 |
| 16.2 | 0.034 | 0.001 | 0.000 | 1.452 | 0.000 | 0.000 | 0.000 | 2480 | 77.2 |
| 16.4 | 0.006 | 0.000 | 0.000 | 0.221 | 0.000 | 0.000 | 0.000 | 1090 | 34 |
| 16.6 | 0.000 | 0.000 | 0.000 | 0.007 | 0.000 | 0.000 | 0.000 | 282 | 8.82 |
| 19.6 | 0.000 | 0.000 | 0.000 | 0.000 | 0.000 | 0.030 | 0.000 | 170 | 11.8 |
| 19.8 | 0.000 | 0.000 | 0.000 | 0.000 | 0.000 | 0.318 | 0.000 | 385 | 26.7 |
| 20.0 | 0.000 | 0.000 | 0.000 | 0.000 | 0.000 | 0.571 | 0.000 | 472 | 32.7 |
| 20.2 | 0.000 | 0.000 | 0.000 | 0.000 | 0.000 | 0.175 | 0.000 | 313 | 21.7 |
| 20.4 | 0.000 | 0.000 | 0.000 | 0.000 | 0.000 | 0.009 | 0.000 | 112 | 7.77 |
| 34.0 | 0.000 | 0.000 | 0.009 | 0.000 | 0.000 | 0.000 | 0.000 | 4.51 | 0.281 |

The peaks at 1.5 keV are below. A peak's place in LAK is the energy that has the same share of the electrons above it.

| Phase | Binding energy (eV) | In LAK (eV) | Height (b/eV per atom) | Made of |
| --- | --- | --- | --- | --- |
| CsSr2Br5 | 0.7 ± <0.1 | 0.7 | 1380 | Br p 97% |
| CsSr2Br5 | 6.5 ± 0.1 | 6.4 | 1110 | Cs p 98% |
| CsSr2Br5 | 13.2 ± <0.1 | 13.2 | 1720 | Br s 95% |
| CsSr2Br5 | 16.0 ± 0.1 | 16.1 | 3380 | Sr p 98% |
| CsSr2Br5 | 20.0 ± 0.1 | 19.9 | 472 | Cs s 100% |

### Cs2HgBr4, a competing phase

In r²SCAN, on a 4×4×3 mesh, the highest filled level is at -0.1465 eV. The settings and the last cycles are below, and then, as a sample of VASP's projections, those of the highest filled band at the first k-point. The atoms are 8 Br, 4 Cs, 2 Hg, in that order.

```
ENCUT = 500
ISMEAR = 0
SIGMA = 0.03
METAGGA = R2SCAN
LORBIT = 1
RWIGS = 1.2 1.45 1.32

       N       E                     dE             d eps       ncg     rms          rms(c)
DAV:   6    -0.331634233334E+03   -0.14737E-04   -0.68524E-05  3580   0.371E-02    0.435E-02
DAV:   7    -0.331634242132E+03   -0.87977E-05   -0.15334E-05  2557   0.193E-02
   1 F= -.33163424E+03 E0= -.33163424E+03  d E =-.118982E-46

band    66 # energy   -0.14654352 # occ.  2.00000000
ion      s     py     pz     px    dxy    dyz    dz2    dxz  x2-y2  fy3x2   fxyz   fyz2    fz3   fxz2   fzx2    fx3    tot
    1  0.000  0.125  0.000  0.000  0.000  0.000  0.000  0.000  0.000  0.000  0.000  0.000  0.000  0.000  0.000  0.000  0.126
    2  0.000  0.031  0.000  0.000  0.000  0.000  0.000  0.000  0.000  0.000  0.000  0.000  0.000  0.000  0.000  0.000  0.031
    3  0.000  0.012  0.000  0.000  0.000  0.000  0.000  0.000  0.000  0.000  0.000  0.000  0.000  0.000  0.000  0.000  0.012
    4  0.000  0.012  0.000  0.000  0.000  0.000  0.000  0.000  0.000  0.000  0.000  0.000  0.000  0.000  0.000  0.000  0.012
    5  0.000  0.125  0.000  0.000  0.000  0.000  0.000  0.000  0.000  0.000  0.000  0.000  0.000  0.000  0.000  0.000  0.126
    6  0.000  0.031  0.000  0.000  0.000  0.000  0.000  0.000  0.000  0.000  0.000  0.000  0.000  0.000  0.000  0.000  0.031
    7  0.000  0.125  0.000  0.000  0.000  0.000  0.000  0.000  0.000  0.000  0.000  0.000  0.000  0.000  0.000  0.000  0.126
    8  0.000  0.125  0.000  0.000  0.000  0.000  0.000  0.000  0.000  0.000  0.000  0.000  0.000  0.000  0.000  0.000  0.126
    9  0.000  0.001  0.000  0.000  0.000  0.000  0.000  0.000  0.000  0.000  0.000  0.000  0.000  0.000  0.000  0.000  0.001
   10  0.000  0.002  0.000  0.000  0.000  0.000  0.000  0.000  0.000  0.000  0.000  0.000  0.000  0.000  0.000  0.000  0.002
   11  0.000  0.001  0.000  0.000  0.000  0.000  0.000  0.000  0.000  0.000  0.000  0.000  0.000  0.000  0.000  0.000  0.001
   12  0.000  0.002  0.000  0.000  0.000  0.000  0.000  0.000  0.000  0.000  0.000  0.000  0.000  0.000  0.000  0.000  0.002
   13  0.000  0.005  0.000  0.000  0.029  0.003  0.000  0.000  0.000  0.000  0.000  0.000  0.000  0.000  0.000  0.000  0.037
   14  0.000  0.005  0.000  0.000  0.029  0.003  0.000  0.000  0.000  0.000  0.000  0.000  0.000  0.000  0.000  0.000  0.037
tot    0.001  0.604  0.001  0.002  0.058  0.005  0.000  0.000  0.000  0.001  0.001  0.000  0.000  0.000  0.000  0.000  0.672
```

In LAK, on a 4×4×3 mesh, the highest filled level is at -0.0999 eV. The settings and the last cycles are below, and then, as a sample of VASP's projections, those of the highest filled band at the first k-point. The atoms are 8 Br, 4 Cs, 2 Hg, in that order.

```
ENCUT = 500
ISMEAR = 0
SIGMA = 0.03
METAGGA = LAK
LORBIT = 1
RWIGS = 1.2 1.45 1.32

       N       E                     dE             d eps       ncg     rms          rms(c)
DAV:   7     0.376599117510E+03   -0.83054E-04   -0.63297E-04  4004   0.122E-01    0.513E-02
DAV:   8     0.376599110088E+03   -0.74224E-05   -0.37741E-05  2988   0.355E-02
   1 F= 0.37659911E+03 E0= 0.37659911E+03  d E =-.682190E-18

band    66 # energy   -0.09992233 # occ.  2.00000000
ion      s     py     pz     px    dxy    dyz    dz2    dxz  x2-y2  fy3x2   fxyz   fyz2    fz3   fxz2   fzx2    fx3    tot
    1  0.000  0.126  0.000  0.000  0.000  0.000  0.000  0.000  0.000  0.000  0.000  0.000  0.000  0.000  0.000  0.000  0.126
    2  0.000  0.030  0.000  0.000  0.000  0.000  0.000  0.000  0.000  0.000  0.000  0.000  0.000  0.000  0.000  0.000  0.030
    3  0.000  0.012  0.000  0.000  0.000  0.000  0.000  0.000  0.000  0.000  0.000  0.000  0.000  0.000  0.000  0.000  0.012
    4  0.000  0.012  0.000  0.000  0.000  0.000  0.000  0.000  0.000  0.000  0.000  0.000  0.000  0.000  0.000  0.000  0.012
    5  0.000  0.126  0.000  0.000  0.000  0.000  0.000  0.000  0.000  0.000  0.000  0.000  0.000  0.000  0.000  0.000  0.126
    6  0.000  0.030  0.000  0.000  0.000  0.000  0.000  0.000  0.000  0.000  0.000  0.000  0.000  0.000  0.000  0.000  0.030
    7  0.000  0.126  0.000  0.000  0.000  0.000  0.000  0.000  0.000  0.000  0.000  0.000  0.000  0.000  0.000  0.000  0.126
    8  0.000  0.126  0.000  0.000  0.000  0.000  0.000  0.000  0.000  0.000  0.000  0.000  0.000  0.000  0.000  0.000  0.126
    9  0.000  0.001  0.000  0.000  0.000  0.000  0.000  0.000  0.000  0.000  0.000  0.000  0.000  0.000  0.000  0.000  0.001
   10  0.000  0.002  0.000  0.000  0.000  0.000  0.000  0.000  0.000  0.000  0.000  0.000  0.000  0.000  0.000  0.000  0.002
   11  0.000  0.001  0.000  0.000  0.000  0.000  0.000  0.000  0.000  0.000  0.000  0.000  0.000  0.000  0.000  0.000  0.001
   12  0.000  0.002  0.000  0.000  0.000  0.000  0.000  0.000  0.000  0.000  0.000  0.000  0.000  0.000  0.000  0.000  0.002
   13  0.000  0.005  0.000  0.000  0.029  0.003  0.000  0.000  0.000  0.000  0.000  0.000  0.000  0.000  0.000  0.000  0.038
   14  0.000  0.005  0.000  0.000  0.029  0.003  0.000  0.000  0.000  0.000  0.000  0.000  0.000  0.000  0.000  0.000  0.038
tot    0.001  0.602  0.001  0.001  0.059  0.006  0.000  0.000  0.000  0.001  0.001  0.000  0.000  0.000  0.000  0.000  0.670
```

The filled states of r²SCAN, per eV and atom, summed from VASP's projections with a Gaussian of standard deviation 0.15 eV, and the two spectra in barns per eV and atom, are below. Rows with next to no filled states are left out.

| Binding energy (eV) | Br s | Br p | Br d | Cs s | Cs p | Cs d | Hg s | Hg p | Hg d | At 1.5 keV | At 6 keV |
| --- | --- | --- | --- | --- | --- | --- | --- | --- | --- | --- | --- |
| -0.4 | 0.000 | 0.001 | 0.000 | 0.000 | 0.000 | 0.000 | 0.000 | 0.000 | 0.000 | 23.8 | 0.717 |
| -0.2 | 0.000 | 0.022 | 0.000 | 0.000 | 0.000 | 0.000 | 0.000 | 0.000 | 0.002 | 97.5 | 2.94 |
| 0.0 | 0.000 | 0.117 | 0.000 | 0.000 | 0.001 | 0.000 | 0.000 | 0.002 | 0.013 | 280 | 8.42 |
| 0.2 | 0.000 | 0.305 | 0.000 | 0.000 | 0.003 | 0.001 | 0.000 | 0.004 | 0.034 | 609 | 18.3 |
| 0.4 | 0.001 | 0.659 | 0.000 | 0.000 | 0.009 | 0.001 | 0.001 | 0.007 | 0.071 | 1050 | 31.2 |
| 0.6 | 0.001 | 0.945 | 0.000 | 0.001 | 0.014 | 0.003 | 0.001 | 0.007 | 0.083 | 1480 | 43.7 |
| 0.8 | 0.001 | 1.266 | 0.000 | 0.001 | 0.021 | 0.005 | 0.001 | 0.008 | 0.081 | 1780 | 52.4 |
| 1.0 | 0.002 | 1.386 | 0.000 | 0.002 | 0.028 | 0.006 | 0.001 | 0.009 | 0.084 | 1810 | 53.1 |
| 1.2 | 0.001 | 1.064 | 0.000 | 0.002 | 0.026 | 0.005 | 0.001 | 0.007 | 0.064 | 1510 | 44.2 |
| 1.4 | 0.001 | 0.568 | 0.000 | 0.001 | 0.016 | 0.003 | 0.000 | 0.010 | 0.027 | 1120 | 33.3 |
| 1.6 | 0.002 | 0.570 | 0.000 | 0.001 | 0.021 | 0.002 | 0.000 | 0.026 | 0.022 | 943 | 28.5 |
| 1.8 | 0.002 | 0.692 | 0.001 | 0.002 | 0.027 | 0.003 | 0.001 | 0.036 | 0.030 | 862 | 26.5 |
| 2.0 | 0.001 | 0.462 | 0.000 | 0.002 | 0.016 | 0.002 | 0.001 | 0.025 | 0.021 | 639 | 19.7 |
| 2.2 | 0.000 | 0.133 | 0.000 | 0.001 | 0.004 | 0.000 | 0.000 | 0.007 | 0.006 | 323 | 10 |
| 2.4 | 0.000 | 0.012 | 0.000 | 0.000 | 0.000 | 0.000 | 0.000 | 0.001 | 0.001 | 104 | 3.24 |
| 3.6 | 0.000 | 0.004 | 0.000 | 0.000 | 0.000 | 0.000 | 0.003 | 0.000 | 0.000 | 63 | 2.91 |
| 3.8 | 0.005 | 0.060 | 0.001 | 0.000 | 0.003 | 0.000 | 0.044 | 0.000 | 0.001 | 176 | 8.09 |
| 4.0 | 0.017 | 0.189 | 0.002 | 0.000 | 0.008 | 0.000 | 0.137 | 0.000 | 0.004 | 275 | 12.6 |
| 4.2 | 0.012 | 0.138 | 0.002 | 0.000 | 0.006 | 0.000 | 0.099 | 0.000 | 0.003 | 242 | 11.1 |
| 4.4 | 0.002 | 0.024 | 0.000 | 0.000 | 0.001 | 0.000 | 0.017 | 0.000 | 0.000 | 121 | 5.53 |
| 4.6 | 0.000 | 0.001 | 0.000 | 0.000 | 0.000 | 0.000 | 0.001 | 0.000 | 0.000 | 38.1 | 1.71 |
| 5.0 | 0.000 | 0.000 | 0.000 | 0.000 | 0.000 | 0.000 | 0.000 | 0.000 | 0.004 | 389 | 14.7 |
| 5.2 | 0.000 | 0.003 | 0.000 | 0.000 | 0.002 | 0.000 | 0.000 | 0.000 | 0.157 | 1580 | 59.4 |
| 5.4 | 0.003 | 0.029 | 0.002 | 0.000 | 0.017 | 0.000 | 0.000 | 0.000 | 1.174 | 3750 | 141 |
| 5.6 | 0.020 | 0.105 | 0.005 | 0.000 | 0.038 | 0.000 | 0.000 | 0.001 | 2.364 | 5310 | 200 |
| 5.8 | 0.023 | 0.110 | 0.005 | 0.000 | 0.032 | 0.000 | 0.000 | 0.001 | 1.735 | 4510 | 170 |
| 6.0 | 0.005 | 0.023 | 0.001 | 0.000 | 0.007 | 0.000 | 0.000 | 0.000 | 0.334 | 2270 | 85.7 |
| 6.2 | 0.000 | 0.001 | 0.000 | 0.000 | 0.001 | 0.000 | 0.000 | 0.000 | 0.013 | 745 | 29 |
| 6.4 | 0.000 | 0.000 | 0.000 | 0.000 | 0.041 | 0.000 | 0.000 | 0.000 | 0.000 | 586 | 27.2 |
| 6.6 | 0.002 | 0.004 | 0.000 | 0.000 | 0.687 | 0.000 | 0.000 | 0.000 | 0.006 | 1460 | 70.3 |
| 6.8 | 0.008 | 0.021 | 0.000 | 0.000 | 2.606 | 0.000 | 0.001 | 0.000 | 0.026 | 2470 | 120 |
| 7.0 | 0.006 | 0.024 | 0.000 | 0.000 | 2.411 | 0.000 | 0.001 | 0.000 | 0.029 | 2400 | 116 |
| 7.2 | 0.001 | 0.006 | 0.000 | 0.000 | 0.536 | 0.000 | 0.000 | 0.000 | 0.008 | 1320 | 63.8 |
| 7.4 | 0.000 | 0.000 | 0.000 | 0.000 | 0.026 | 0.000 | 0.000 | 0.000 | 0.000 | 412 | 19.9 |
| 13.0 | 0.001 | 0.000 | 0.000 | 0.000 | 0.000 | 0.000 | 0.000 | 0.000 | 0.000 | 69.8 | 4.18 |
| 13.2 | 0.039 | 0.000 | 0.000 | 0.000 | 0.000 | 0.000 | 0.000 | 0.000 | 0.000 | 343 | 20.5 |
| 13.4 | 0.478 | 0.001 | 0.000 | 0.000 | 0.000 | 0.000 | 0.001 | 0.002 | 0.006 | 985 | 59 |
| 13.6 | 1.509 | 0.002 | 0.000 | 0.001 | 0.002 | 0.000 | 0.004 | 0.005 | 0.016 | 1680 | 100 |
| 13.8 | 1.580 | 0.002 | 0.000 | 0.001 | 0.002 | 0.000 | 0.009 | 0.004 | 0.013 | 1710 | 103 |
| 14.0 | 0.544 | 0.001 | 0.000 | 0.001 | 0.001 | 0.000 | 0.005 | 0.001 | 0.003 | 1040 | 62.6 |
| 14.2 | 0.048 | 0.000 | 0.000 | 0.000 | 0.000 | 0.000 | 0.001 | 0.000 | 0.000 | 377 | 22.7 |
| 14.4 | 0.001 | 0.000 | 0.000 | 0.000 | 0.000 | 0.000 | 0.000 | 0.000 | 0.000 | 79.4 | 4.78 |
| 19.8 | 0.000 | 0.000 | 0.000 | 0.001 | 0.000 | 0.000 | 0.000 | 0.000 | 0.000 | 90.7 | 6.29 |
| 20.0 | 0.000 | 0.000 | 0.000 | 0.070 | 0.000 | 0.000 | 0.000 | 0.000 | 0.000 | 379 | 26.3 |
| 20.2 | 0.000 | 0.000 | 0.000 | 0.701 | 0.000 | 0.000 | 0.000 | 0.000 | 0.000 | 863 | 59.9 |
| 20.4 | 0.000 | 0.000 | 0.000 | 1.289 | 0.000 | 0.000 | 0.000 | 0.000 | 0.000 | 1070 | 74.5 |
| 20.6 | 0.000 | 0.000 | 0.000 | 0.439 | 0.000 | 0.000 | 0.000 | 0.000 | 0.000 | 730 | 50.6 |
| 20.8 | 0.000 | 0.000 | 0.000 | 0.027 | 0.000 | 0.000 | 0.000 | 0.000 | 0.000 | 271 | 18.8 |

The peaks at 1.5 keV are below. A peak's place in LAK is the energy that has the same share of the electrons above it.

| Phase | Binding energy (eV) | In LAK (eV) | Height (b/eV per atom) | Made of |
| --- | --- | --- | --- | --- |
| Cs2HgBr4 | 0.9 ± <0.1 | 0.9 | 1840 | Br p 83%, Hg d 13% |
| Cs2HgBr4 | 5.6 ± <0.1 | 5.6 | 5310 | Hg d 97% |
| Cs2HgBr4 | 6.9 ± <0.1 | 6.9 | 2620 | Cs p 96% |
| Cs2HgBr4 | 13.7 ± <0.1 | 13.7 | 1800 | Br s 97% |
| Cs2HgBr4 | 20.4 ± <0.1 | 20.4 | 1070 | Cs s 100% |

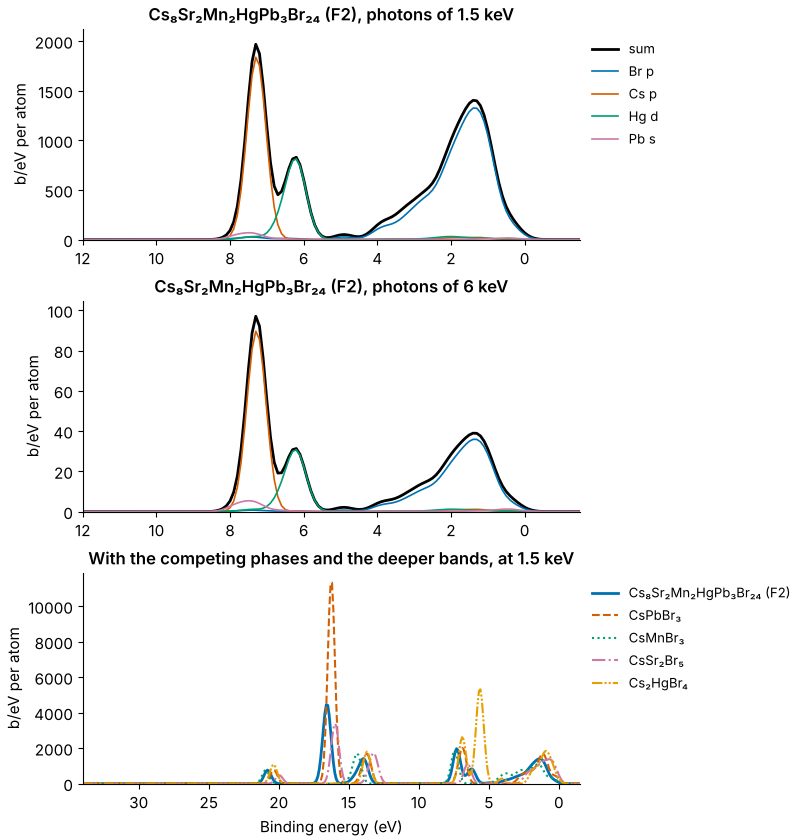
The valence photoemission of Cs8Sr2Mn2HgPb3Br24 (F2) in r²SCAN+U without spin–orbit coupling, by orbital at two photon energies, and beside its competing phases. Each crystal's energies are counted from its own valence top, or Fermi level if it has no gap, and lines are drawn 0.6 eV wide. The first two panels are scaled to the upper band, so a deeper peak may run off them.

### Wall times

Each is the whole time from the start to the converged result. Like runs can differ several times over from one machine to another.

```
VASP, r²SCAN+U, valence states, Cs8Sr2Mn2HgPb3Br24 (F2-1), 40 atoms, 500 eV, 4×2×2 k-points: 200.2 min on 16 virtual CPU cores (Intel(R) Xeon(R) Processor)
VASP, LAK+U, valence states, Cs8Sr2Mn2HgPb3Br24 (F2-1), 40 atoms, 500 eV, 4×2×2 k-points: 68.0 min on 16 virtual CPU cores (AMD EPYC)
VASP, r²SCAN, valence states, CsPbBr3, 20 atoms, 500 eV, 6×3×2 k-points: 4.0 min on 16 virtual CPU cores (AMD EPYC)
VASP, LAK, valence states, CsPbBr3, 20 atoms, 500 eV, 6×3×2 k-points: 4.8 min on 16 virtual CPU cores (AMD EPYC)
VASP, r²SCAN+U, valence states, CsMnBr3, 10 atoms, 500 eV, 4×4×4 k-points: 2.2 min on 16 virtual CPU cores (AMD EPYC)
VASP, LAK+U, valence states, CsMnBr3, 10 atoms, 500 eV, 4×4×4 k-points: 2.7 min on 16 virtual CPU cores (AMD EPYC)
VASP, r²SCAN, valence states, CsSr2Br5, 32 atoms, 500 eV, 3×3×2 k-points: 4.7 min on 16 virtual CPU cores (AMD EPYC)
VASP, LAK, valence states, CsSr2Br5, 32 atoms, 500 eV, 3×3×2 k-points: 9.2 min on 16 virtual CPU cores (Intel(R) Xeon(R) Processor @ 2.80GHz)
VASP, r²SCAN, valence states, Cs2HgBr4, 14 atoms, 500 eV, 4×4×3 k-points: 2.2 min on 16 virtual CPU cores (AMD EPYC)
VASP, LAK, valence states, Cs2HgBr4, 14 atoms, 500 eV, 4×4×3 k-points: 1.9 min on 16 virtual CPU cores (Intel(R) Xeon(R) Processor)
```

## Surface energies, cleavage and equilibrium shape of Cs₈Sr₂Mn₂HgPb₃Br₂₄, polymorph F2

### Set-up

The slabs are cut from F2-1, the ordering of polymorph F2 that stands for the most weight at 300 K, 65%. Some spins start up and the others down, as in the lowest order that fits the crystal's cell. No other order or filling of the orbitals was tried in the slabs. U is 1.7 eV on Mn, as calculated for this crystal. The crystal's cell and atoms were relaxed without U, and are kept. Miller indices refer to the conventional P-1 cell with a = 7.994, b = 13.966 and c = 13.980 Å, α = 69.8°, β = 90.0° and γ = 90.0°.

A face's energy γ is what it costs to make a unit of its area, found from a slab with two faces: γ = (E_slab − N e_crystal)/2A, where the slab has N atoms and A is the area of one side. It sets which faces a crystal shows, where it cleaves, and how much small particles or thin films pay for their surface.

The many faces and cuts are ranked first in PET-OMat, an open machine-learned potential trained on PBE and PBE+U, with the D3 dispersion correction added. The faces tried are the lattice's densest planes and those whose planes of atoms lie furthest apart. Each is cut between every two planes of atoms, through a plane whose atoms can be shared between the two sides, and along the path that breaks the weakest bonds, which needn't be flat. Every slab has the crystal's own composition. The lowest cuts are relaxed with their middle held, first in their own symmetry and then after a random shake of 0.1 Å.

### The ranking in PET-OMat

| Face | Spacing of lattice planes (Å) | Widest empty space between planes of atoms (Å) | Faces of its kind, with their opposites |
| --- | --- | --- | --- |
| (001) | 13.12 | 1.14 | 2 |
| (010) | 13.11 | 1.12 | 2 |
| (011) | 11.46 | 2.70 | 2 |
| (0 1 −1) | 8.00 | 1.32 | 2 |
| (100) | 7.99 | 1.35 | 2 |
| (012) | 6.90 | 0.60 | 2 |
| (021) | 6.89 | 0.58 | 2 |
| (101) | 6.83 | 0.75 | 2 |
| (1 −1 0) | 6.83 | 0.76 | 2 |
| (1 0 −1) | 6.83 | 0.73 | 2 |
| (1 1 −1) | 5.65 | 1.78 | 2 |
| (1 −1 1) | 5.66 | 1.77 | 2 |

For the cuts that were relaxed the program returned the following, with energies in J/m². Each relaxation has at most 90 steps, and a shake is kept only if it gains over 0.02 J/m² and 4%. A result is rejected if an atom moves over 3 Å, atoms come too close, the slab swells by 2.4 Å or its surface energy falls below −0.03 J/m², which may also drop a real reconstruction. Broken bonds are counted for one surface cell, whose area is given. A bond's cutoff is put in the widest gap among that pair's distances in the crystal, between 1.15 and 1.4 times the shortest, which gives 3.31 Å for Hg–Br, 3.37 Å for Mn–Br, 3.68 Å for Pb–Br, 3.79 Å for Sr–Br and 4.53 Å for Cs–Br.

| Face | Atoms | Area (Å²) | Like sides | Broken bonds | Largest move (Å) | As cut | Relaxed | Shaken |
| --- | --- | --- | --- | --- | --- | --- | --- | --- |
| (011) | 80 | 127.8 | no | 2 Mn–Br, 16 Cs–Br, 1 Pb–Br, 1 Hg–Br | 0.88 | 0.269 | 0.190 | 0.190 |
| (011) | 80 | 127.8 | no | 2 Pb–Br, 8 Cs–Br, 2 Sr–Br | 0.22 | 0.228 | 0.212 | 0.212 |
| (100) | 80 | 183.3 | no | 16 Cs–Br, 2 Mn–Br, 3 Pb–Br, 1 Hg–Br, 2 Sr–Br | 1.17 | 0.282 | 0.215 | 0.215 |
| (0 1 −1) | 80 | 183.2 | no | 3 Pb–Br, 16 Cs–Br, 2 Mn–Br, 1 Hg–Br, 2 Sr–Br | 1.10 | 0.282 | 0.216 | 0.216 |
| (100) | 80 | 183.3 | no | 2 Mn–Br, 16 Cs–Br, 3 Pb–Br, 1 Hg–Br, 2 Sr–Br | 1.22 | 0.293 | 0.217 | 0.218 |
| (0 1 −1) | 80 | 183.2 | no | 16 Cs–Br, 2 Mn–Br, 1 Hg–Br, 3 Pb–Br, 2 Sr–Br | 1.08 | 0.288 | 0.218 | 0.218 |
| (1 1 −1) | 80 | 259.2 | no | 28 Cs–Br, 1 Hg–Br, 2 Mn–Br, 3 Pb–Br, 2 Sr–Br | 0.45 | 0.247 | 0.218 | 0.218 |
| (0 1 −1) | 80 | 183.2 | no | 2 Mn–Br, 16 Cs–Br, 3 Pb–Br, 1 Hg–Br, 2 Sr–Br | 1.07 | 0.288 | 0.219 | 0.219 |
| (0 1 −1) | 80 | 183.2 | no | 2 Mn–Br, 16 Cs–Br, 3 Pb–Br, 1 Hg–Br, 2 Sr–Br | 1.10 | 0.294 | 0.219 | 0.219 |
| (1 −1 1) | 80 | 259.1 | no | 28 Cs–Br, 3 Pb–Br, 2 Sr–Br, 2 Mn–Br, 1 Hg–Br | 0.49 | 0.248 | 0.219 | 0.219 |
| (1 0 −1) | 80 | 214.6 | no | 22 Cs–Br, 3 Mn–Br, 3 Pb–Br, 2 Hg–Br, 2 Sr–Br | 1.70 | 0.302 | 0.220 | 0.220 |
| (100) | 80 | 183.3 | no | 2 Mn–Br, 16 Cs–Br, 2 Pb–Br, 2 Sr–Br, 2 Hg–Br | 0.77 | 0.297 | 0.220 | 0.220 |
| (011) | 80 | 127.8 | no | 2 Pb–Br, 18 Cs–Br, 2 Mn–Br | 0.47 | 0.278 | 0.223 | 0.224 |
| (012) | 160 | 424.9 | no | 4 Mn–Br, 40 Cs–Br, 10 Pb–Br, 6 Sr–Br | 2.34 | 0.327 | 0.237 | 0.237 |
| (012) | 80 | 212.4 | no | 2 Mn–Br, 20 Cs–Br, 5 Pb–Br, 3 Sr–Br | 2.35 | 0.327 | 0.237 | 0.237 |
| (021) | 80 | 212.6 | no | 20 Cs–Br, 2 Mn–Br, 5 Pb–Br, 3 Sr–Br | 2.04 | 0.326 | 0.237 | 0.237 |
| (021) | 160 | 425.2 | no | 40 Cs–Br, 4 Mn–Br, 10 Pb–Br, 6 Sr–Br | 2.27 | 0.326 | 0.237 | 0.237 |
| (012) | 160 | 424.9 | no | 10 Pb–Br, 40 Cs–Br, 4 Mn–Br, 6 Sr–Br | 2.34 | 0.327 | 0.237 | 0.237 |
| (021) | 160 | 425.2 | no | 40 Cs–Br, 4 Mn–Br, 10 Pb–Br, 6 Sr–Br | 2.22 | 0.326 | 0.237 | 0.237 |
| (021) | 80 | 212.6 | no | 20 Cs–Br, 2 Mn–Br, 5 Pb–Br, 3 Sr–Br | 2.22 | 0.326 | 0.237 | 0.237 |
| (012) | 80 | 212.4 | no | 5 Pb–Br, 20 Cs–Br, 2 Mn–Br, 3 Sr–Br | 2.30 | 0.327 | 0.238 | 0.238 |
| (1 −1 0) | 80 | 214.6 | no | 22 Cs–Br, 2 Hg–Br, 2 Mn–Br, 4 Pb–Br, 2 Sr–Br | 1.03 | 0.350 | 0.242 | 0.242 |
| (101) | 80 | 214.5 | no | 22 Cs–Br, 2 Mn–Br, 2 Sr–Br, 4 Pb–Br, 2 Hg–Br | 1.18 | 0.350 | 0.242 | 0.242 |
| (100) | 80 | 183.3 | no | 16 Cs–Br, 1 Mn–Br, 3 Pb–Br, 2 Sr–Br, 2 Hg–Br | 0.70 | 0.315 | 0.244 | 0.244 |
| (1 0 −1) | 160 | 429.3 | yes | 6 Sr–Br, 6 Hg–Br, 44 Cs–Br, 4 Mn–Br, 4 Pb–Br | 2.56 | 0.389 | 0.245 | 0.244 |
| (1 −1 0) | 80 | 214.6 | no | 24 Cs–Br, 2 Sr–Br, 3 Pb–Br, 3 Hg–Br, 2 Mn–Br | 1.18 | 0.335 | 0.245 | 0.245 |
| (101) | 80 | 214.5 | no | 24 Cs–Br, 3 Pb–Br, 2 Sr–Br, 3 Hg–Br, 2 Mn–Br | 1.17 | 0.339 | 0.246 | 0.246 |
| (1 −1 0) | 160 | 429.3 | no | 48 Cs–Br, 5 Pb–Br, 5 Sr–Br, 6 Hg–Br, 4 Mn–Br | 1.49 | 0.361 | 0.250 | 0.250 |
| (101) | 160 | 429.1 | no | 48 Cs–Br, 5 Sr–Br, 5 Pb–Br, 6 Hg–Br, 4 Mn–Br | 1.43 | 0.364 | 0.251 | 0.251 |
| (101) | 80 | 214.5 | no | 24 Cs–Br, 3 Mn–Br, 2 Sr–Br, 3 Pb–Br, 2 Hg–Br | 1.48 | 0.377 | 0.255 | 0.255 |
| (1 0 −1) | 160 | 429.3 | no | 48 Cs–Br, 4 Sr–Br, 4 Mn–Br, 4 Hg–Br, 8 Pb–Br | 1.54 | 0.377 | 0.258 | 0.258 |
| (1 0 −1) | 160 | 429.3 | no | 6 Sr–Br, 10 Pb–Br, 44 Cs–Br, 4 Mn–Br | 2.55 | 0.447 | 0.263 | 0.262 |
| (1 1 −1) | 80 | 259.2 | no | 36 Cs–Br, 4 Pb–Br, 2 Sr–Br, 2 Hg–Br | 0.89 | 0.357 | 0.265 | 0.265 |
| (100) | 80 | 183.3 | no | 16 Cs–Br, 4 Pb–Br, 2 Sr–Br, 2 Hg–Br | 2.49 | 0.400 | 0.266 | 0.266 |
| (1 −1 0) | 80 | 214.6 | no | 24 Cs–Br, 6 Pb–Br, 2 Sr–Br, 2 Mn–Br | 0.99 | 0.382 | 0.268 | 0.268 |
| (1 0 −1) | 80 | 214.6 | no | 3 Sr–Br, 3 Hg–Br, 22 Cs–Br, 2 Mn–Br, 2 Pb–Br | 1.38 | 0.394 | 0.268 | 0.268 |
| (011) | 160 | 255.7 | no | 20 Cs–Br, 4 Pb–Br, 4 Sr–Br | 0.43 | 0.301 | 0.270 | 0.270 |
| (0 1 −1) | 80 | 183.2 | no | 16 Cs–Br, 4 Pb–Br, 2 Sr–Br, 2 Hg–Br | 2.20 | 0.400 | 0.270 | 0.270 |
| (1 1 −1) | 160 | 518.4 | no | 52 Cs–Br, 6 Sr–Br, 8 Pb–Br, 4 Mn–Br, 2 Hg–Br | 0.89 | 0.309 | 0.270 | 0.270 |
| (1 1 −1) | 80 | 259.2 | no | 26 Cs–Br, 3 Sr–Br, 4 Pb–Br, 2 Mn–Br, 1 Hg–Br | 0.89 | 0.309 | 0.270 | 0.270 |
| (1 1 −1) | 80 | 259.2 | no | 26 Cs–Br, 4 Pb–Br, 3 Sr–Br, 2 Mn–Br, 1 Hg–Br | 0.90 | 0.310 | 0.270 | 0.270 |
| (1 −1 1) | 80 | 259.1 | no | 26 Cs–Br, 4 Pb–Br, 3 Sr–Br, 2 Mn–Br, 1 Hg–Br | 0.59 | 0.310 | 0.271 | 0.271 |
| (1 −1 1) | 160 | 518.1 | no | 52 Cs–Br, 8 Pb–Br, 6 Sr–Br, 4 Mn–Br, 2 Hg–Br | 0.61 | 0.310 | 0.271 | 0.271 |
| (1 −1 1) | 80 | 259.1 | no | 26 Cs–Br, 4 Pb–Br, 3 Sr–Br, 2 Mn–Br, 1 Hg–Br | 0.61 | 0.310 | 0.271 | 0.271 |
| (010) | 40 | 111.8 | no | 12 Cs–Br, 3 Pb–Br, 1 Mn–Br, 2 Sr–Br | 1.90 | 0.388 | 0.277 | 0.277 |
| (001) | 40 | 111.6 | no | 12 Cs–Br, 2 Sr–Br, 1 Mn–Br, 3 Pb–Br | 1.94 | 0.389 | 0.278 | 0.278 |
| (010) | 40 | 111.8 | no | 12 Cs–Br, 1 Mn–Br, 3 Pb–Br, 2 Sr–Br | 2.25 | 0.391 | 0.282 | 0.282 |
| (001) | 80 | 223.3 | no | 3 Pb–Br, 5 Hg–Br, 24 Cs–Br, 4 Sr–Br | 2.21 | 0.410 | 0.286 | 0.286 |
| (010) | 80 | 223.5 | no | 3 Pb–Br, 5 Hg–Br, 22 Cs–Br, 4 Sr–Br | 2.44 | 0.402 | 0.292 | 0.292 |
| (001) | 80 | 223.3 | no | 3 Pb–Br, 5 Hg–Br, 22 Cs–Br, 4 Sr–Br | 2.43 | 0.403 | 0.292 | 0.292 |
| (010) | 40 | 111.8 | no | 10 Cs–Br, 1 Pb–Br, 2 Sr–Br, 3 Hg–Br | 0.61 | 0.368 | 0.297 | 0.297 |
| (001) | 40 | 111.6 | no | 10 Cs–Br, 2 Sr–Br, 1 Pb–Br, 3 Hg–Br | 0.63 | 0.370 | 0.298 | 0.298 |
| (1 1 −1) | 80 | 259.2 | no | 36 Cs–Br, 4 Pb–Br, 2 Sr–Br, 2 Hg–Br | 0.86 | 0.401 | 0.299 | 0.299 |
| (1 −1 1) | 80 | 259.1 | no | 36 Cs–Br, 4 Pb–Br, 2 Sr–Br, 2 Hg–Br | 0.86 | 0.401 | 0.299 | 0.299 |
| (1 −1 0) | 80 | 214.6 | no | 26 Cs–Br, 2 Hg–Br, 5 Pb–Br, 3 Sr–Br | 2.91 | 0.436 | 0.314 | 0.318 |
| (101) | 80 | 214.5 | no | 26 Cs–Br, 5 Pb–Br, 2 Hg–Br, 3 Sr–Br | 2.89 | 0.438 | 0.315 | 0.315 |
| (001) | 40 | 111.6 | no | 3 Pb–Br, 10 Cs–Br, 3 Sr–Br | 1.56 | 0.500 | 0.321 | 0.321 |
| (010) | 40 | 111.8 | no | 3 Sr–Br, 10 Cs–Br, 3 Pb–Br | 1.60 | 0.497 | 0.327 | 0.327 |
| (021) | 80 | 212.6 | no | 18 Cs–Br, 5 Sr–Br, 5 Pb–Br | 2.02 | 0.452 | 0.339 | 0.339 |
| (010) | 40 | 111.8 | no | 1 Pb–Br, 2 Hg–Br, 12 Cs–Br, 3 Sr–Br | 0.77 | 0.467 | 0.344 | 0.344 |
| (011) | 80 | 127.8 | no | 12 Cs–Br, 2 Sr–Br, 2 Pb–Br | 0.80 | 0.398 | 0.350 | 0.350 |
| (012) | 80 | 212.4 | no | 18 Cs–Br, 5 Sr–Br, 5 Pb–Br | 0.91 | 0.454 | 0.357 | 0.357 |
| (1 0 −1) | 80 | 214.6 | no | 26 Cs–Br, 2 Hg–Br, 5 Pb–Br, 3 Sr–Br | 1.49 | 0.473 | 0.359 (cut to 40 steps, as more were rejected) | rejected |
| (001) | 40 | 111.6 | no | 3 Sr–Br, 12 Cs–Br, 1 Pb–Br, 2 Hg–Br | 1.32 | 0.495 | 0.386 | 0.386 |

A face's best cut is its lowest, though a tie within 5% goes to one with like sides, and then to the one with fewest atoms. The whole ranking took 4.6 core-hours.

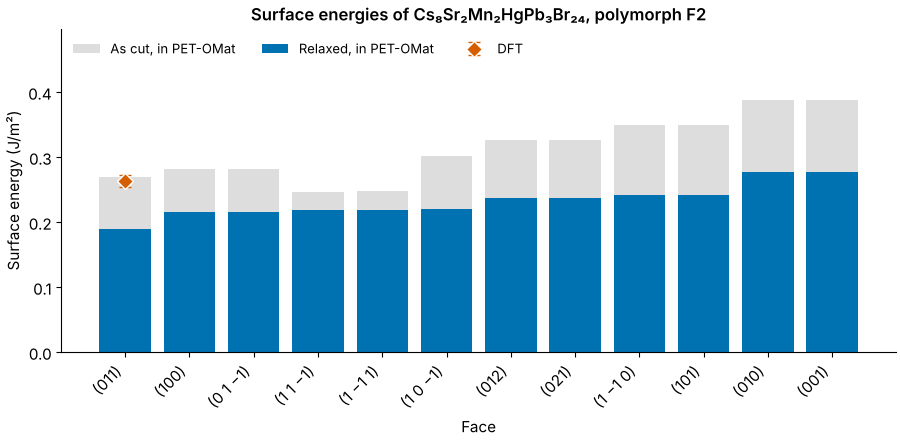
The energy of each face's best cut, before and after relaxing in PET-OMat, and in DFT for the faces that were run there, with their numerical errors where those are larger than the markers.

### The equilibrium shape

By Wulff's construction, the shape of least surface energy for its volume has each face at a distance from the centre in proportion to its γ. A face whose plane lies outside the others' doesn't appear. Where a slab's sides differ, both get their mean energy.

| Face | γ (J/m²) | Share of the area |
| --- | --- | --- |
| (011) | 0.190 | 27% |
| (100) | 0.215 | 12% |
| (0 1 −1) | 0.216 | 15% |
| (1 1 −1) | 0.218 | 11% |
| (1 −1 1) | 0.219 | 12% |
| (1 0 −1) | 0.220 | 8% |
| (012) | 0.237 | 4% |
| (021) | 0.237 | 4% |
| (1 −1 0) | 0.242 | 3% |
| (101) | 0.242 | 3% |
| (010) | 0.277 | none |
| (001) | 0.278 | none |

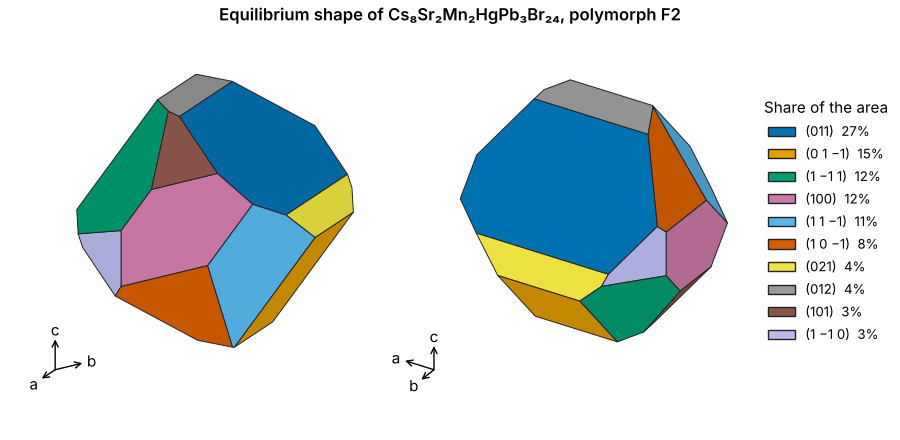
The equilibrium shape by Wulff's construction from PET-OMat's surface energies, seen from two directions. Faces that symmetry makes equal share a colour with their opposites, and the arrows are the cell's edges.

The mean over the area is Σ share × γ = 0.213 J/m², and the faces' spread about it is 8% of that. With the distances in units of γ, the shape has an area of 0.7945 and a volume of 0.05653, so its shape factor A/V^(2/3) is 5.39, against (36π)^(1/3) = 4.84 for a sphere. The crystal has 36.62 Å³ an atom, so a particle whose volume is that of a cube of side L has a surface energy per atom of 13.32 meV/Å² × 5.39 × 36.62 Å³/L, which is 53 meV for 5 nm, 13 meV for 20 nm and 3 meV for 100 nm.

### Slabs in DFT

The face (011) is calculated in r²SCAN+rVV10+U, in VASP with a 600 eV cutoff. Each run starts from PET-OMat's slab. After each DFT point, the next geometry is the least of PET-OMat's energy with its slope corrected to DFT's forces, within 0.2 Å.

#### The (011) face

The slab has 80 atoms in 2 repeats of the crystal, and as cut is 20.4 Å thick between its outermost atoms, with 16.4 Å of vacuum. Its surface cell is 7.994 by 15.993 Å at 90.0°, with an area of 127.85 Å², and its k-mesh is 3×1×1. The cut breaks 2 Mn–Br bonds, 16 Cs–Br bonds, 1 Pb–Br bond and 1 Hg–Br bond in each surface cell. For speed the projectors are applied in real space, here and in the crystal's run. Its two sides differ, so a dipole correction is applied, and the energy is the mean of the two. The 40 atoms nearest the middle are held.

The crystal itself is calculated first, in a cell with the same surface vectors and a 3×1×2 mesh, so that errors of the mesh cancel. VASP printed:

```
  FREE ENERGIE OF THE ION-ELECTRON SYSTEM (eV)
  ---------------------------------------------------
  free  energy   TOTEN  =      -876.02943992 eV

  energy  without entropy=     -876.02943992  energy(sigma->0) =     -876.02943992

 POSITION                                       TOTAL-FORCE (eV/Angst)
 -----------------------------------------------------------------------------------
      3.98944     20.03120      7.17284        -0.007872     -0.019352     -0.004379
      3.99971     11.92992      7.17517         0.007872      0.019352      0.004379
      5.88631     10.07531      7.15336         0.063883     -0.052287     -0.001712
      0.01036      7.97061      4.57990        -0.000330     -0.000532      0.001497
      5.91563      5.85699      7.18346         0.058290      0.050486     -0.004672
      6.63098     10.61321      1.45984         0.006543     -0.002374      0.012496
     -0.00047     16.01182     10.10759         0.000269     -0.007462     -0.022353
      5.36391      6.63391      1.50321        -0.008329     -0.010674      0.004706
      2.10964      5.89272      7.19465        -0.063883      0.052287      0.001712
      3.98100      3.97942      4.48982        -0.001706      0.003125     -0.083482
      2.08220     18.10154      7.15864        -0.027826     -0.046617      0.000735
      1.35437      5.35941      1.43843        -0.000421     -0.000332      0.004549
      4.01495     11.98860      9.85819         0.001706     -0.003125      0.083482
      2.63099      1.35010      1.38631         0.008329      0.010674     -0.004706
      5.85226     18.05717      7.14890         0.045071     -0.038924      0.009419
     -0.00424     15.94931      4.24042        -0.000269      0.007462      0.022353
      5.90695     13.85958      7.18937         0.027826      0.046617     -0.000735
      6.64053      2.62461      1.45108         0.000421      0.000332     -0.004549
      7.98559      7.99742      9.76811         0.000330      0.000532     -0.001497
      5.36094     14.63059      1.36172        -0.012116     -0.009147     -0.004666
      2.13689     13.90395      7.19911        -0.045071      0.038924     -0.009419
      4.00301     12.03831      4.49147         0.000965     -0.005951     -0.070696
      2.08031     10.11103      7.16455        -0.058290     -0.050486      0.004672
      1.35712     13.36390      1.42968        -0.006543      0.002374     -0.012496
      3.98613     19.92281      9.85654        -0.000965      0.005951      0.070696
      2.62716      9.34652      1.52780         0.012116      0.009147      0.004666
      3.99745      3.99201      1.44476        -0.000000     -0.000000     -0.000000
      3.99405     11.98855      1.44476        -0.000000     -0.000000     -0.000000
      7.96825     19.99064      9.74224         0.001564      0.003255      0.003092
      7.98803      4.01345      4.60913        -0.000971      0.000800     -0.003741
      4.00371     15.99549      9.81471        -0.005472     -0.006088     -0.004977
      3.98543     15.96563      4.53330         0.005472      0.006088      0.004977
      0.00791     11.95458      9.73887         0.000971     -0.000800      0.003741
      0.02090     11.97048      4.60577        -0.001564     -0.003255     -0.003092
      3.99531      7.99121      9.67526         0.001176     -0.000182      0.003642
      4.00064      7.97682      4.67275        -0.001176      0.000182     -0.003642
      0.00105      7.98401      7.17400        -0.000000     -0.000000     -0.000000
      0.00007      7.98789      1.53860        -0.001004      0.001900     -0.008771
     -0.00235     15.98056      7.17400        -0.000000     -0.000000     -0.000000
     -0.00582     15.98922      1.35091         0.001004     -0.001900      0.008771
 -----------------------------------------------------------------------------------
    total drift:                                0.000159      0.001048     -0.000167
```

Its 40 atoms have −876.0294 eV, or −21.90074 eV each, and its largest force is 0.084 eV/Å. Those leftover forces are taken off the slab's, and the work that they do is added back to its energy, so that only the face moves the atoms.

The slab's point 1:

```
       N       E                     dE             d eps       ncg     rms          rms(c)
DAV:   1    -0.174775949168E+04   -0.17478E+04   -0.10372E-03  5415   0.108E-01    0.366E-02
DAV:   2    -0.174775954831E+04   -0.56630E-04   -0.22545E-04  5055   0.435E-02    0.284E-02
DAV:   3    -0.174775960804E+04   -0.59730E-04   -0.22025E-05  2775   0.271E-02    0.193E-02
DAV:   4    -0.174775975760E+04   -0.14957E-03   -0.83589E-05  3510   0.346E-02    0.798E-03
DAV:   5    -0.174775977439E+04   -0.16788E-04   -0.16533E-05  3030   0.347E-02
   1 F= -.17477598E+04 E0= -.17477598E+04  d E =-.871430E-33  mag=    -0.0000

  FREE ENERGIE OF THE ION-ELECTRON SYSTEM (eV)
  ---------------------------------------------------
  free  energy   TOTEN  =     -1747.75977439 eV

  energy  without entropy=    -1747.75977439  energy(sigma->0) =    -1747.75977439

 dipolmoment           0.000000      0.000000     -1.476112 electrons x Angstroem

 POSITION                                       TOTAL-FORCE (eV/Angst)
 -----------------------------------------------------------------------------------
      3.95257      3.47664      8.38461        -0.088135     -0.019600     -0.068627
      4.02956     12.46915      8.41675         0.081733      0.033292     -0.062908
      3.99728     12.02211     19.67243        -0.001082     -0.113236     -0.040047
      4.00756      3.92084     19.67477         0.003969      0.097105     -0.022150
      5.32323      1.41242      7.92606         0.119664     -0.152666      0.038297
      6.10390      9.54069      7.61454         0.238417     -0.201750      0.033686
      1.63434      2.61966      7.81611        -0.162822     -0.068148      0.040355
      2.65406     10.57738      7.77481        -0.209601     -0.243237      0.022315
      5.37999      5.35789      7.82301         0.208734      0.232474      0.034419
      6.30188     13.44015      7.90316         0.144545      0.083507      0.041312
      1.93342      6.44384      7.61652        -0.227156      0.206850      0.033379
      2.46712     14.43888      8.17503        -0.117213      0.144112      0.049127
      0.00728      7.97624     10.74759         0.001503      0.012019      0.227804
      3.74580      3.76191     10.91040        -0.007165      0.027723      0.192520
      4.27920     12.07771     10.92320         0.012549     -0.015493      0.195786
      7.94717      0.21003     10.92216         0.014836     -0.027933      0.011497
      5.36879      6.62150     13.86131        -0.110097     -0.097577     -0.091433
      2.63203      9.33411     13.88590         0.098210      0.101448     -0.095210
      1.36497      5.35481     13.92927         0.031757     -0.116510     -0.004965
      1.35542     13.34342     13.93803        -0.041092      0.056273     -0.095044
      6.64158     10.60862     13.95068        -0.017817      0.104869     -0.003718
      6.63883      2.60413     13.95943         0.036380     -0.042721     -0.037399
      5.36496     14.61793     14.00280         0.094091      0.040717      0.107198
      2.63501      1.33744     14.02739        -0.087961     -0.055959      0.105353
      0.00361      7.94022     16.74002        -0.006078     -0.001391      0.245979
      3.98205     11.96344     16.98942        -0.001464      0.032065     -0.068952
      4.01086      4.02923     16.99107        -0.002005     -0.039771     -0.065143
      0.01140     15.95462     17.07950        -0.005533      0.009772     -0.219883
      5.86011     10.04809     19.64850         0.009566     -0.012034      0.010984
      5.89416      2.06622     19.65295         0.096392     -0.105354     -0.009349
      2.09005     10.09246     19.65824         0.004243      0.010328      0.005931
      2.08816      2.10195     19.66415        -0.083921     -0.089161     -0.003186
      5.91668     13.84101     19.68306         0.082296      0.100254      0.008543
      5.91479      5.85050     19.68897         0.002478      0.002070      0.009060
      2.11068     13.87673     19.69425        -0.094992      0.091997      0.009606
      2.14473      5.89487     19.69871        -0.020550     -0.001108      0.004867
      7.98664     15.98143     22.26770         0.001669     -0.002088      0.120867
      3.99398     11.91373     22.35614         0.006878      0.018947      0.166076
      4.02279      3.97952     22.35779        -0.004951     -0.009571      0.162153
      0.00738      8.00273     22.60718         0.004436     -0.002661      0.247966
      5.39102     14.59870     25.27724         0.002477      0.002197      0.000948
      2.62815      1.34418     25.29360        -0.005664      0.008072     -0.000181
      1.40134     13.37387     25.36324        -0.010984     -0.017615     -0.014337
      1.37247      5.35866     25.37814        -0.001793      0.004322      0.013704
      6.62186      2.59136     25.39537        -0.005738      0.000915      0.000942
      6.63613     10.58439     25.41082         0.011811      0.002079      0.015957
      5.39492      6.59022     25.47672        -0.005136      0.002140      0.009653
      2.62234      9.35338     25.49945         0.020191     -0.001363     -0.001267
      0.01547     15.95120     28.37728        -0.008862      0.006188      0.018200
      3.96188      3.92202     28.47398         0.007632     -0.008439      0.020045
      4.04022     12.06269     28.46996        -0.012705     -0.007748      0.019156
      0.02494      7.96030     28.75419        -0.013481      0.012437     -0.140511
      3.99850     11.97602     13.94435         0.064216     -0.151204      0.111247
      4.00190      3.97947     13.94435        -0.058522      0.128712      0.091498
      3.99299      3.97688     25.43635         0.001254     -0.004669     -0.027284
      4.01829     11.97036     25.43276         0.003521      0.001276     -0.030106
      4.01212      7.98740     10.43193         0.001091     -0.000531     -0.065880
      0.19430     11.66533     10.62581         0.005568     -0.001478     -0.056768
      7.82382      4.27757     10.66705        -0.004622      0.006317     -0.050066
      4.02470     15.98197     11.01870        -0.008031      0.002420     -0.042755
      3.99328      7.95655     17.03290         0.005410      0.006738     -0.029862
      0.02875      3.96140     17.10536         0.003063      0.048107     -0.027729
     -0.00478     11.99746     17.10873        -0.007151     -0.053112     -0.022564
      4.00168     15.96083     17.17235         0.000117      0.000435     -0.001390
      3.99636     15.97522     22.17486         0.001001     -0.000750     -0.070898
      0.01576      3.94550     22.23847         0.002538      0.025337     -0.056635
      7.97610     11.98156     22.24184         0.004105     -0.022792     -0.054320
      4.01156      7.98640     22.31430        -0.005610     -0.006761     -0.054907
      3.99782     15.95457     28.23594         0.005896      0.002127     -0.048018
      0.08898     11.93963     28.33219        -0.000618     -0.005371     -0.053667
      7.96431      4.03613     28.34030        -0.000315      0.002053     -0.052556
      4.02253      7.96709     28.43139         0.000208     -0.002223     -0.046524
      0.01991      7.98997      7.74411         0.006350      0.002954      0.027865
      0.00209     15.96803     19.67360        -0.002303     -0.004847      0.140617
      7.96661      0.05914      8.08505        -0.010076      0.003832     -0.051447
      0.00202      7.98013     13.85051         0.005226      0.014383     -0.504811
      0.00111     15.97190     14.03820        -0.000650      0.033117     -0.187712
      0.00549      7.97148     19.67360        -0.001721     -0.007486      0.021917
      0.00385     15.97604     25.46364         0.005999     -0.003511      0.029554
      0.01210      7.97199     25.67821         0.001593     -0.004112     -0.066178
 -----------------------------------------------------------------------------------
    total drift:                               -0.016932      0.042222      0.072194
```

The slab's point 2, which is its lowest:

```
       N       E                     dE             d eps       ncg     rms          rms(c)
DAV:   1    -0.174785418891E+04   -0.17479E+04   -0.57801E-05  3660   0.553E-02    0.491E-02
DAV:   2    -0.174785425890E+04   -0.69990E-04   -0.32921E-05  3255   0.336E-02    0.407E-02
DAV:   3    -0.174785465525E+04   -0.39635E-03   -0.22726E-04  5265   0.820E-02    0.137E-02
DAV:   4    -0.174785469013E+04   -0.34879E-04   -0.13167E-04  4530   0.238E-02    0.139E-02
DAV:   5    -0.174785476139E+04   -0.71255E-04   -0.90536E-06  2715   0.222E-02    0.119E-02
DAV:   6    -0.174785511870E+04   -0.35731E-03   -0.30612E-05  2985   0.360E-02    0.700E-03
DAV:   7    -0.174785528272E+04   -0.16402E-03   -0.50301E-05  3525   0.341E-02    0.587E-03
DAV:   8    -0.174785553389E+04   -0.25117E-03   -0.64605E-05  3360   0.344E-02    0.508E-03
DAV:   9    -0.174785571443E+04   -0.18054E-03   -0.55378E-05  3705   0.315E-02    0.420E-03
DAV:  10    -0.174785589855E+04   -0.18412E-03   -0.54891E-05  3435   0.277E-02    0.372E-03
DAV:  11    -0.174785593988E+04   -0.41330E-04   -0.12415E-05  3015   0.238E-02    0.320E-03
DAV:  12    -0.174785598638E+04   -0.46505E-04   -0.94457E-06  2715   0.217E-02    0.234E-03
DAV:  13    -0.174785603968E+04   -0.53298E-04   -0.88642E-06  2940   0.244E-02    0.164E-03
DAV:  14    -0.174785608101E+04   -0.41336E-04   -0.17381E-05  3015   0.214E-02    0.192E-03
DAV:  15    -0.174785609123E+04   -0.10210E-04   -0.71775E-06  2985   0.205E-02
   1 F= -.17478561E+04 E0= -.17478561E+04  d E =-.872663E-22  mag=     0.0000

  FREE ENERGIE OF THE ION-ELECTRON SYSTEM (eV)
  ---------------------------------------------------
  free  energy   TOTEN  =     -1747.85609123 eV

  energy  without entropy=    -1747.85609123  energy(sigma->0) =    -1747.85609123

 dipolmoment           0.000000      0.000000     -1.208827 electrons x Angstroem

 POSITION                                       TOTAL-FORCE (eV/Angst)
 -----------------------------------------------------------------------------------
      3.97184      3.55723      8.39950        -0.011187      0.032762     -0.020430
      4.00148     12.40852      8.43160        -0.000676     -0.033370     -0.013525
      3.99728     12.02211     19.67243        -0.000784     -0.107220     -0.020621
      4.00756      3.92084     19.67477         0.006154      0.104731     -0.019994
      5.36308      1.45864      8.00089         0.003026      0.016975      0.000083
      6.12599      9.51773      7.66579         0.026369      0.013836      0.032074
      1.63305      2.61876      7.90038         0.016236     -0.001417     -0.007542
      2.53479     10.47895      7.94363         0.017108      0.033201      0.004830
      5.49375      5.46324      7.98651        -0.021667     -0.019415      0.009006
      6.28500     13.45531      7.96591        -0.010655      0.002860     -0.002284
      1.93427      6.47172      7.68453        -0.020926     -0.010597      0.025343
      2.44444     14.41819      8.24621        -0.016318     -0.011154     -0.008853
      0.01095      7.99676     10.84722         0.023096     -0.007114     -0.016982
      3.72721      3.79377     10.93911        -0.010740      0.003534      0.039235
      4.31090     12.07169     10.94917        -0.010605     -0.014608      0.046613
      7.96545      0.15185     10.92844        -0.001282     -0.013034     -0.058956
      5.36879      6.62150     13.86131        -0.119020     -0.107591     -0.094745
      2.63203      9.33411     13.88590         0.109632      0.111129     -0.095842
      1.36497      5.35481     13.92927         0.037677     -0.127129     -0.003886
      1.35542     13.34342     13.93803        -0.040751      0.061501     -0.095722
      6.64158     10.60862     13.95068        -0.023745      0.115391     -0.002779
      6.63883      2.60413     13.95943         0.036311     -0.047353     -0.055459
      5.36496     14.61793     14.00280         0.096343      0.048352      0.100655
      2.63501      1.33744     14.02739        -0.088652     -0.055499      0.097769
      0.00361      7.94022     16.74002        -0.005907     -0.002055      0.328168
      3.98205     11.96344     16.98942        -0.001743      0.034491     -0.074184
      4.01086      4.02923     16.99107        -0.001652     -0.039968     -0.067811
      0.01140     15.95462     17.07950        -0.005224      0.011426     -0.235425
      5.86011     10.04809     19.64850         0.010603     -0.013155      0.012167
      5.89416      2.06622     19.65295         0.097738     -0.105296     -0.011887
      2.09005     10.09246     19.65824         0.003058      0.009476      0.005931
      2.08816      2.10195     19.66415        -0.085714     -0.089712     -0.005861
      5.91668     13.84101     19.68306         0.082063      0.102227      0.005778
      5.91479      5.85050     19.68897         0.002347      0.001437      0.009591
      2.11068     13.87673     19.69425        -0.094985      0.093849      0.006432
      2.14473      5.89487     19.69871        -0.020547     -0.000912      0.004524
      7.98664     15.98143     22.26770         0.001646     -0.000692      0.114635
      3.99398     11.91373     22.35614         0.008197      0.024164      0.156717
      4.02279      3.97952     22.35779        -0.006312     -0.012307      0.170341
      0.00738      8.00273     22.60718         0.004108     -0.004427      0.115770
      5.39476     14.59414     25.27047        -0.015101     -0.012025     -0.013001
      2.61463      1.34934     25.29094         0.011046      0.008589     -0.006116
      1.40179     13.36406     25.34245         0.005149     -0.000628     -0.009142
      1.38694      5.35926     25.37930        -0.002997     -0.004387     -0.006755
      6.61454      2.57427     25.37810         0.014222     -0.008721     -0.001997
      6.63135     10.58912     25.39014         0.009887     -0.001390     -0.011396
      5.40349      6.57591     25.45192        -0.013946     -0.013718      0.000002
      2.63270      9.35074     25.45890        -0.003711      0.013752      0.012077
      0.00002     15.94054     28.37655         0.003211      0.012888      0.014608
      3.99241      3.90321     28.51240        -0.004221     -0.007066     -0.078903
      4.00492     12.04460     28.49673         0.007070     -0.013834     -0.080095
      7.98676      7.99346     28.64192         0.006293     -0.011415     -0.009941
      3.99850     11.97602     13.94435         0.059446     -0.167033      0.183603
      4.00190      3.97947     13.94435        -0.055698      0.154968      0.171842
      3.99695      3.96913     25.44461        -0.000726     -0.000696      0.010307
      4.01828     11.96932     25.43367        -0.001855      0.003829      0.015609
      4.01985      7.99666     10.45659         0.000781      0.004079      0.020756
      0.18459     11.69523     10.63568        -0.000175      0.001373      0.017606
      7.82774      4.27893     10.68640         0.000234      0.004684      0.022514
      4.03766      0.00244     11.02147        -0.003245     -0.004061      0.006687
      3.99328      7.95655     17.03290         0.005281      0.007803     -0.027798
      0.02875      3.96140     17.10536         0.003509      0.054007     -0.017441
     -0.00478     11.99746     17.10873        -0.007557     -0.057487     -0.017482
      4.00168     15.96083     17.17235        -0.000513      0.000673      0.005544
      3.99636     15.97522     22.17486         0.000756      0.001931     -0.069154
      0.01576      3.94550     22.23847         0.003400      0.021741     -0.056533
      7.97610     11.98156     22.24184         0.002050     -0.019470     -0.072753
      4.01156      7.98640     22.31430        -0.000874     -0.010648     -0.076417
      3.99790     15.94671     28.20563         0.004288      0.004337      0.007316
      0.09674     11.92205     28.28938        -0.001908     -0.006060      0.001762
      7.94894      4.03833     28.29636        -0.005438      0.002093     -0.000918
      4.02814      7.97090     28.37155         0.000141      0.002828     -0.001898
      0.03054      7.99228      7.85195        -0.002921      0.006226     -0.001274
      0.00209     15.96803     19.67360        -0.001720     -0.002298      0.157857
      7.96804      0.05512      8.08631         0.002011     -0.003526      0.037359
      0.00202      7.98013     13.85051         0.004986      0.023137     -0.347958
      0.00111     15.97190     14.03820         0.000502      0.016713     -0.155606
      0.00549      7.97148     19.67360        -0.001024     -0.000639     -0.031551
      0.00481     15.96472     25.47161        -0.001555     -0.002435      0.011737
      0.01462      7.97552     25.61128        -0.001698      0.004567      0.024067
 -----------------------------------------------------------------------------------
    total drift:                               -0.007477      0.000096      0.067860

 magnetization (x)

# of ion       s       p       d       f       tot
--------------------------------------------------
    1       -0.029  -0.026  -4.343   0.000  -4.398
    2        0.029   0.026   4.340  -0.000   4.395
    3       -0.023  -0.019  -4.376  -0.000  -4.418
    4        0.023   0.019   4.376   0.000   4.418
    5       -0.003  -0.018  -0.003   0.000  -0.024
    6        0.001  -0.001   0.000   0.000   0.000
    7       -0.002  -0.006  -0.003   0.000  -0.011
    8        0.002   0.018   0.003   0.000   0.023
    9       -0.002  -0.018  -0.003   0.000  -0.023
   10        0.002   0.007   0.003   0.000   0.012
   11       -0.001   0.001  -0.000   0.000  -0.000
   12        0.004   0.018   0.003   0.000   0.025
   13       -0.000  -0.000  -0.000   0.000  -0.000
   14       -0.004  -0.024  -0.003   0.000  -0.031
   15        0.004   0.024   0.003   0.000   0.031
   16        0.000   0.000   0.000   0.000   0.000
   17        0.000  -0.000   0.000   0.000  -0.000
   18       -0.000   0.000   0.000   0.000   0.000
   19       -0.000  -0.000  -0.000   0.000  -0.000
   20       -0.000   0.000  -0.000   0.000   0.000
   21        0.000   0.000   0.000   0.000   0.000
   22        0.000  -0.000   0.000   0.000  -0.000
   23        0.000   0.000   0.000   0.000   0.000
   24       -0.000  -0.000  -0.000   0.000  -0.000
   25        0.000  -0.000  -0.000   0.000  -0.000
   26       -0.003  -0.013  -0.002   0.000  -0.018
   27        0.003   0.013   0.002   0.000   0.018
   28        0.000   0.000  -0.000   0.000   0.000
   29       -0.003  -0.007  -0.002   0.000  -0.012
   30        0.003   0.009   0.002   0.000   0.014
   31       -0.003  -0.007  -0.002   0.000  -0.012
   32        0.003   0.009   0.002   0.000   0.014
   33       -0.003  -0.009  -0.002   0.000  -0.014
   34        0.003   0.007   0.002   0.000   0.012
   35       -0.003  -0.009  -0.002   0.000  -0.014
   36        0.003   0.007   0.002   0.000   0.012
   37       -0.000  -0.000  -0.000   0.000  -0.000
   38       -0.003  -0.013  -0.002   0.000  -0.018
   39        0.003   0.013   0.002   0.000   0.018
   40       -0.000   0.000   0.000   0.000   0.000
   41       -0.000  -0.000  -0.000   0.000  -0.000
   42        0.000   0.000   0.000   0.000   0.000
   43       -0.000  -0.000  -0.000   0.000  -0.000
   44        0.000   0.000   0.000   0.000   0.000
   45        0.000   0.000   0.000   0.000   0.000
   46       -0.000  -0.000  -0.000   0.000  -0.000
   47        0.000   0.000   0.000   0.000   0.000
   48       -0.000  -0.000  -0.000   0.000  -0.000
   49       -0.000  -0.000  -0.000   0.000  -0.000
   50        0.000   0.000   0.000   0.000   0.000
   51       -0.000  -0.000  -0.000   0.000  -0.000
   52       -0.000  -0.000   0.000   0.000  -0.000
   53        0.000   0.000   0.001   0.000   0.001
   54       -0.000  -0.000  -0.000  -0.000  -0.001
   55        0.001   0.000   0.002   0.000   0.003
   56       -0.001  -0.000  -0.002  -0.000  -0.003
   57        0.000   0.000  -0.000  -0.000   0.000
   58        0.000   0.000   0.000   0.000   0.000
   59       -0.000  -0.000  -0.000  -0.000  -0.000
   60        0.000   0.000   0.000  -0.000   0.000
   61        0.000  -0.000  -0.000  -0.000  -0.000
   62        0.000   0.000   0.000   0.000   0.000
   63       -0.000  -0.000  -0.000  -0.000  -0.000
   64        0.000   0.000   0.000   0.000   0.000
   65       -0.000  -0.000  -0.000  -0.000  -0.000
   66        0.000   0.000   0.000   0.000   0.000
   67       -0.000  -0.000  -0.000  -0.000  -0.000
   68       -0.000   0.000   0.000   0.000   0.000
   69        0.000   0.000   0.000   0.000   0.000
   70       -0.000  -0.000  -0.000  -0.000  -0.000
   71        0.000   0.000   0.000   0.000   0.000
   72       -0.000  -0.000  -0.000  -0.000  -0.000
   73       -0.000  -0.000   0.000  -0.000  -0.000
   74        0.000  -0.000  -0.000  -0.000  -0.000
   75       -0.000   0.001   0.000  -0.000   0.001
   76       -0.000  -0.000  -0.000   0.000  -0.000
   77       -0.000  -0.000   0.000  -0.000  -0.000
   78        0.000   0.000   0.000  -0.000   0.000
   79       -0.000   0.000  -0.000  -0.000   0.000
   80        0.000   0.000   0.000  -0.000   0.000
--------------------------------------------------
tot          0.000   0.001  -0.002  -0.000  -0.002
```

The whole job in r²SCAN+rVV10+U, with the crystal's run, took 87 minutes on a machine with 60 CPU cores. For each point the relaxation's driver returned the following. Its force is the largest on a free atom, after the crystal's are taken off.

| Point | Energy (eV) | Work added back (eV) | Largest force (eV/Å) | Surface energy (J/m²) | Expected further fall (J/m²) | Electronic cycles |
| --- | --- | --- | --- | --- | --- | --- |
| 1 | −1747.7598 | 0.0057 | 0.346 | 0.2697 | 0.0067 | 5 |
| 2 | −1747.8561 | −0.0063 | 0.043 | 0.2630 | 0.0005 | 15 |

At the lowest point, γ = (E_slab + W − N e_crystal)/2A = (−1747.8561 + (−0.0063) − 80 × (−21.90074))/(2 × 127.85) = 0.01641 eV/Å², or 0.263 J/m². PET-OMat gave 0.190. The largest force on a held atom is 0.35 eV/Å. The relaxation ends here, since a further step is expected to gain under 0.004 J/m².

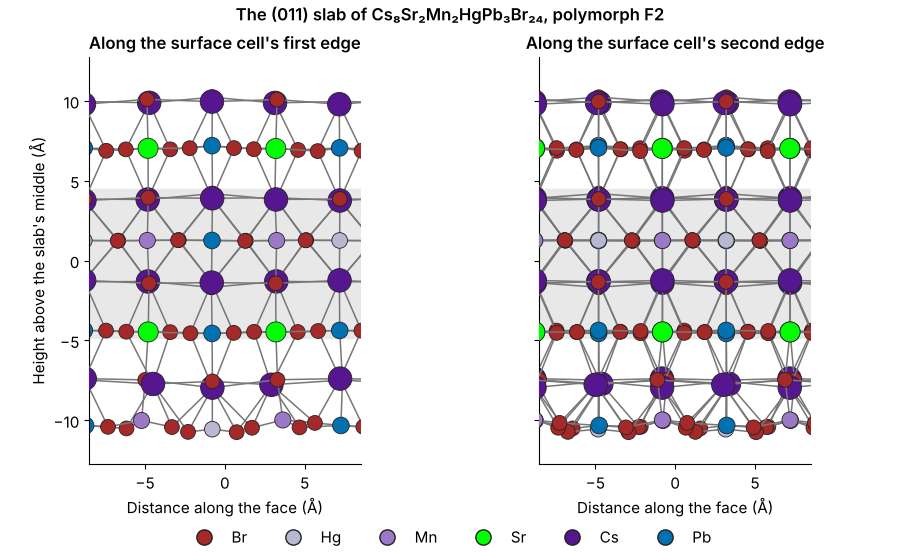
The (011) slab at its lowest point in DFT, seen edge on from two directions, with vacuum above and below. The grey band spans the atoms that were held where the crystal has them.

To test the thickness, the same cut is relaxed in PET-OMat with more repeats and a deeper skin of free atoms, in the cut's own symmetry. It returned:

| Atoms | Thickness (Å) | Energy (eV) | Crystal's energy per atom (eV) | γ (J/m²) |
| --- | --- | --- | --- | --- |
| 80 | 20.44 | −285.3447 | −3.604750 | 0.1902 |
| 120 | 31.90 | −429.6776 | −3.604750 | 0.1812 |

To test the mesh, the first point is run again on 4×2×1, with the crystal on 4×2×2. The crystal's energy and then the slab's:

```
  FREE ENERGIE OF THE ION-ELECTRON SYSTEM (eV)
  ---------------------------------------------------
  free  energy   TOTEN  =      -876.02677744 eV

  energy  without entropy=     -876.02677744  energy(sigma->0) =     -876.02677744

  FREE ENERGIE OF THE ION-ELECTRON SYSTEM (eV)
  ---------------------------------------------------
  free  energy   TOTEN  =     -1747.79134691 eV

  energy  without entropy=    -1747.79134691  energy(sigma->0) =    -1747.79134691
```

With 0.0188 eV of work added back, they give 0.2682 J/m² against 0.2697, a change of −0.0015.

Once relaxed it has Br and Cs outermost on top and Br, Hg and Pb below. The atom that moved most is Br 11, by 0.82 Å. The atoms are numbered in the order of VASP's output. In the table x and y lie in the face and z is the height above the slab's middle, all in Å. The move is from the atom's place in the crystal, and a positive outward move is away from the middle. Neighbours are counted out to the bonds' cutoffs.

| Atom | x | y | z | Move | Outward | Neighbours in the crystal, as cut and relaxed |
| --- | --- | --- | --- | --- | --- | --- |
| Mn 1 | 3.972 | 3.557 | −10.011 | 0.516 | −0.186 | 6, 5, 4 |
| Mn 2 | 4.001 | 12.409 | −9.979 | 0.525 | −0.215 | 6, 5, 4 |
| Mn 3 | 3.997 | 12.022 | 1.262 | held |  | 6, 6, 6 |
| Mn 4 | 4.008 | 3.921 | 1.264 | held |  | 6, 6, 6 |
| Br 5 | 5.363 | 1.459 | −10.410 | 0.805 | +0.189 | 6, 4, 3 |
| Br 6 | 6.126 | 9.518 | −10.745 | 0.805 | +0.529 | 6, 4, 3 |
| Br 7 | 1.633 | 2.619 | −10.510 | 0.747 | +0.299 | 6, 4, 3 |
| Br 8 | 2.535 | 10.479 | −10.467 | 0.641 | +0.262 | 6, 4, 3 |
| Br 9 | 5.494 | 5.463 | −10.424 | 0.624 | +0.238 | 6, 4, 3 |
| Br 10 | 6.285 | 13.455 | −10.445 | 0.613 | +0.265 | 6, 4, 3 |
| Br 11 | 1.934 | 6.472 | −10.726 | 0.818 | +0.551 | 6, 4, 3 |
| Br 12 | 2.444 | 14.418 | −10.164 | 0.599 | −0.006 | 6, 4, 4 |
| Br 13 | 8.005 | 7.997 | −7.563 | 0.043 | −0.038 | 6, 6, 6 |
| Br 14 | 3.727 | 3.794 | −7.471 | 0.301 | −0.041 | 6, 6, 6 |
| Br 15 | 4.311 | 12.072 | −7.461 | 0.311 | −0.050 | 6, 6, 6 |
| Br 16 | −0.028 | 0.152 | −7.482 | 0.260 | +0.220 | 6, 6, 6 |
| Br 17 | 5.369 | 6.622 | −4.549 | held |  | 4, 4, 4 |
| Br 18 | 2.632 | 9.334 | −4.525 | held |  | 4, 4, 4 |
| Br 19 | 1.365 | 5.355 | −4.481 | held |  | 4, 4, 4 |
| Br 20 | 1.355 | 13.343 | −4.472 | held |  | 4, 4, 4 |
| Br 21 | 6.642 | 10.609 | −4.460 | held |  | 4, 4, 4 |
| Br 22 | 6.639 | 2.604 | −4.451 | held |  | 4, 4, 4 |
| Br 23 | 5.365 | 14.618 | −4.408 | held |  | 4, 4, 4 |
| Br 24 | 2.635 | 1.337 | −4.383 | held |  | 4, 4, 4 |
| Br 25 | 0.004 | 7.940 | −1.670 | held |  | 6, 6, 6 |
| Br 26 | 3.982 | 11.963 | −1.421 | held |  | 6, 6, 6 |
| Br 27 | 4.011 | 4.029 | −1.419 | held |  | 6, 6, 6 |
| Br 28 | 0.011 | 15.955 | −1.331 | held |  | 6, 6, 6 |
| Br 29 | 5.860 | 10.048 | 1.238 | held |  | 6, 6, 6 |
| Br 30 | 5.894 | 2.066 | 1.243 | held |  | 6, 6, 6 |
| Br 31 | 2.090 | 10.092 | 1.248 | held |  | 6, 6, 6 |
| Br 32 | 2.088 | 2.102 | 1.254 | held |  | 6, 6, 6 |
| Br 33 | 5.917 | 13.841 | 1.273 | held |  | 6, 6, 6 |
| Br 34 | 5.915 | 5.851 | 1.279 | held |  | 6, 6, 6 |
| Br 35 | 2.111 | 13.877 | 1.284 | held |  | 6, 6, 6 |
| Br 36 | 2.145 | 5.895 | 1.288 | held |  | 6, 6, 6 |
| Br 37 | 7.987 | 15.981 | 3.857 | held |  | 6, 6, 6 |
| Br 38 | 3.994 | 11.914 | 3.946 | held |  | 6, 6, 6 |
| Br 39 | 4.023 | 3.980 | 3.947 | held |  | 6, 6, 6 |
| Br 40 | 0.007 | 8.003 | 4.197 | held |  | 6, 6, 6 |
| Br 41 | 5.395 | 14.594 | 6.860 | 0.056 | −0.049 | 4, 4, 4 |
| Br 42 | 2.615 | 1.349 | 6.881 | 0.064 | −0.053 | 4, 4, 4 |
| Br 43 | 1.402 | 13.364 | 6.932 | 0.063 | −0.045 | 4, 4, 4 |
| Br 44 | 1.387 | 5.359 | 6.969 | 0.038 | −0.017 | 4, 4, 4 |
| Br 45 | 6.615 | 2.574 | 6.968 | 0.053 | −0.031 | 4, 4, 4 |
| Br 46 | 6.631 | 10.589 | 6.980 | 0.029 | −0.028 | 4, 4, 4 |
| Br 47 | 5.403 | 6.576 | 7.041 | 0.046 | −0.009 | 4, 4, 4 |
| Br 48 | 2.633 | 9.351 | 7.048 | 0.040 | −0.027 | 4, 4, 4 |
| Br 49 | 0.000 | 15.941 | 9.966 | 0.179 | +0.178 | 6, 5, 5 |
| Br 50 | 3.992 | 3.903 | 10.102 | 0.082 | +0.064 | 6, 5, 5 |
| Br 51 | 4.005 | 12.045 | 10.086 | 0.057 | +0.047 | 6, 5, 5 |
| Br 52 | −0.007 | 7.993 | 10.231 | 0.117 | +0.104 | 6, 5, 5 |
| Sr 53 | 3.998 | 11.976 | −4.466 | held |  | 6, 6, 6 |
| Sr 54 | 4.002 | 3.979 | −4.466 | held |  | 6, 6, 6 |
| Sr 55 | 3.997 | 3.969 | 7.034 | 0.043 | +0.042 | 6, 6, 6 |
| Sr 56 | 4.018 | 11.969 | 7.023 | 0.035 | +0.031 | 6, 6, 6 |
| Cs 57 | 4.020 | 7.997 | −7.954 | 0.261 | +0.260 | 10, 10, 10 |
| Cs 58 | 0.185 | 11.695 | −7.775 | 0.345 | +0.144 | 10, 10, 10 |
| Cs 59 | 7.828 | 4.279 | −7.724 | 0.332 | +0.097 | 10, 10, 9 |
| Cs 60 | 4.038 | 0.002 | −7.389 | 0.168 | −0.166 | 10, 10, 8 |
| Cs 61 | 3.993 | 7.957 | −1.378 | held |  | 10, 10, 10 |
| Cs 62 | 0.029 | 3.961 | −1.305 | held |  | 10, 10, 10 |
| Cs 63 | −0.005 | 11.997 | −1.302 | held |  | 10, 10, 10 |
| Cs 64 | 4.002 | 15.961 | −1.238 | held |  | 10, 10, 10 |
| Cs 65 | 3.996 | 15.975 | 3.764 | held |  | 10, 10, 10 |
| Cs 66 | 0.016 | 3.946 | 3.828 | held |  | 10, 10, 10 |
| Cs 67 | 7.976 | 11.982 | 3.831 | held |  | 10, 10, 10 |
| Cs 68 | 4.012 | 7.986 | 3.904 | held |  | 10, 10, 10 |
| Cs 69 | 3.998 | 15.947 | 9.795 | 0.286 | −0.286 | 10, 6, 6 |
| Cs 70 | 0.097 | 11.922 | 9.879 | 0.283 | −0.274 | 10, 6, 6 |
| Cs 71 | −0.045 | 4.038 | 9.886 | 0.280 | −0.271 | 10, 6, 6 |
| Cs 72 | 4.028 | 7.971 | 9.961 | 0.261 | −0.259 | 10, 6, 6 |
| Hg 73 | 0.031 | 7.992 | −10.558 | 0.364 | +0.363 | 6, 5, 3 |
| Hg 74 | 0.002 | 15.968 | 1.263 | held |  | 6, 6, 6 |
| Pb 75 | −0.033 | 16.048 | −10.324 | 0.149 | +0.129 | 6, 5, 5 |
| Pb 76 | 0.002 | 7.980 | −4.560 | held |  | 6, 6, 6 |
| Pb 77 | 0.001 | 15.972 | −4.372 | held |  | 6, 6, 6 |
| Pb 78 | 0.005 | 7.971 | 1.263 | held |  | 6, 6, 6 |
| Pb 79 | 0.005 | 15.965 | 7.061 | 0.163 | +0.163 | 6, 6, 6 |
| Pb 80 | 0.015 | 7.976 | 7.201 | 0.115 | +0.115 | 6, 6, 6 |

These are the cut slab's bonds that have an atom within 2 Å of the outermost ones, with the same pairs of atoms after relaxing.

| Bond | Count | Mean and range as cut (Å) | Relaxed (Å) |
| --- | --- | --- | --- |
| Hg–Br | 5 | 2.897 (2.59 to 2.97) | 2.998 (2.44 to 3.58) |
| Mn–Br | 10 | 2.680 (2.64 to 2.71) | 2.758 (2.47 to 3.67) |
| Pb–Br | 7 | 2.968 (2.89 to 3.04) | 2.980 (2.84 to 3.09) |
| Sr–Br | 2 | 3.046 (3.05) | 3.066 (3.06 to 3.07) |
| Cs–Br | 40 | 3.870 (3.70 to 4.07) | 3.907 (3.51 to 4.73) |

The surface stress f is the face's pull on the crystal along it. VASP printed these stresses for the slab's lowest point and then for the crystal, where a negative one is tension. x and y are those of the coordinates above, in which the surface cell's edges are (7.994, 0.000) and (−0.007, 15.993) Å.

```
  Direction    XX          YY          ZZ          XY          YZ          ZX
  in kB      -1.61184    -0.90348    -0.61789    -0.77443     0.04143     0.01237

  Direction    XX          YY          ZZ          XY          YZ          ZX
  in kB      -0.24256     0.05702     0.12012     0.06955     0.06202     0.02289
```

With the slab's cell of 4707.4 Å³, and the 2929.9 Å³ that its atoms fill in the crystal, f = −0.01 (σ_slab V_slab − σ_crystal V_crystal)/2A in N/m. So f_xx = −0.01 × (−1.612 × 4707.4 − (−0.243) × 2929.9)/(2 × 127.85) = 0.27 N/m, and likewise f_yy = 0.17 and f_xy = 0.15. Its principal values are 0.06 and 0.38 N/m. A positive value means that the face would shrink, and each is the mean of the slab's two sides.

At point 1, one step from the lowest, the slab's stress was:

```
  Direction    XX          YY          ZZ          XY          YZ          ZX
  in kB      -1.75779    -0.78042    -1.50610    -0.40009     0.04831     0.00619
```

That step changes a principal value by at most 0.05 N/m.

At the starting geometry the slab's stress and the crystal's on the finer mesh were:

```
  Direction    XX          YY          ZZ          XY          YZ          ZX
  in kB      -1.77270    -0.94085    -1.50539    -0.39801     0.04839     0.00581

  Direction    XX          YY          ZZ          XY          YZ          ZX
  in kB      -0.02637    -0.01070     0.90013     0.06361     0.06206     0.02376
```

There f_xx, f_yy and f_xy are 0.30, 0.15 and 0.08 N/m on the usual mesh, and 0.32, 0.17 and 0.08 on the finer. The largest change of a principal value is 0.03 N/m.

The error bar of this face's principal stresses, in N/m, is 0.051 for the last step and 0.026 for the mesh, which combine as √(0.051² + 0.026²) = 0.057. It leaves out the thickness and the held atoms.

By Tersoff and Hamann's rule, an STM's current follows the density of the states between the Fermi level and the bias, at the tip. The tip is set to follow the density that those states have on average 2.5 Å above the outermost atom, or 8 times their largest near 5 Å if that is more. From VASP's partial densities the program returned:

| States | Window on the slab's zero (eV) | Levels in it | Density followed (e/Å³) | Lowest and highest tip (Å) | Corrugation (Å) |
| --- | --- | --- | --- | --- | --- |
| filled | −2.34 to −1.83 | 16 | 8.36e−06 | −1.84 and 3.48 | at least 5.32 |

The tip is kept between −2.0 and 5 Å. An image that rests on few levels depends on the k-mesh. A crystal with a gap would have to be doped, or be a thin film on a conductor, to be imaged.

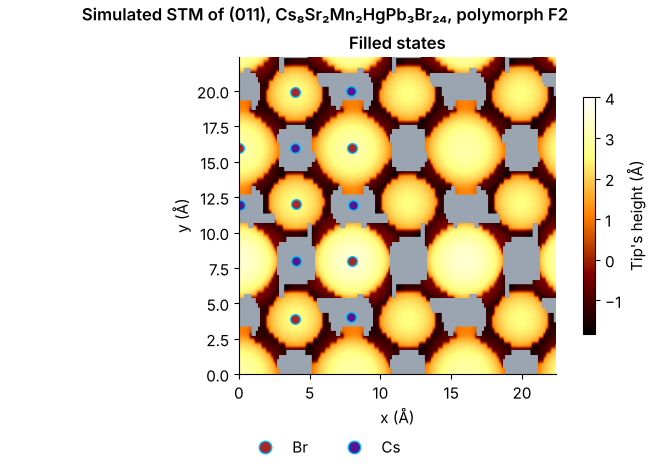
The (011) slab's upper side in a simulated constant-current STM, from its filled states within 0.5 eV of the gap. Heights are from the outermost atom, and the atoms within 1.2 Å of that are marked in the left half. In the grey areas the tip came within 1.5 Å of an atom, or within 0.15 Å of its lowest allowed height, before it reached that current, and gaps of under about 1 Å between such areas are grey too.

### What the slabs give

| Face | DFT (J/m²) | PET-OMat (J/m²) | Ratio | 2γ in DFT (meV/Å²) |
| --- | --- | --- | --- | --- |
| (011) | 0.263 | 0.190 | 1.38 | 32.8 |

The errors of (011) in J/m² are 0.000 for further relaxation, 0.009 for the thickness and 0.002 for the mesh, which combine as √(0.000² + 0.009² + 0.002²) = 0.009. The error bars cover further relaxation, the thickness and the mesh. They don't cover any difference between the slab's and the crystal's filling of the orbitals or the functional's own error.

The least work that parts the crystal along (011) is that of making two faces, 2γ = 0.526 J/m². A real crack takes more.

### Other orderings of this polymorph

Each of these is ranked in the same way, and the faces below are calculated in DFT. Its indices refer to its own conventional cell, so they needn't name the same plane.

#### F2-6

It stands for 18% of the weight, and its P1 cell has a = 7.905, b = 14.043 and c = 14.120 Å, α = 69.2°, β = 89.9° and γ = 89.7°. In PET-OMat its faces have (0 1 −1) 0.133, (011) 0.134, (100) 0.139, (1 0 −1) 0.172, (110) 0.173, (1 1 −1) 0.175, (021) 0.177, (101) 0.178, (1 −1 1) 0.179, (012) 0.179, (001) 0.181 and (010) 0.225 J/m².

##### The (0 1 −1) face of F2-6

The slab has 80 atoms in 2 repeats of the crystal, and as cut is 15.6 Å thick between its outermost atoms, with 16.4 Å of vacuum. Its surface cell is 7.905 by 23.189 Å at 90.2°, with an area of 183.31 Å², and its k-mesh is 3×1×1. The cut breaks 23 Cs–Br bonds, 1 Hg–Br bond, 3 Pb–Br bonds, 2 Mn–Br bonds and 2 Sr–Br bonds in each surface cell. For speed the projectors are applied in real space, here and in the crystal's run. Its two sides differ, so a dipole correction is applied, and the energy is the mean of the two. The 32 atoms nearest the middle are held.

The crystal itself is calculated first, in a cell with the same surface vectors and a 3×1×3 mesh, so that errors of the mesh cancel. VASP printed:

```
  FREE ENERGIE OF THE ION-ELECTRON SYSTEM (eV)
  ---------------------------------------------------
  free  energy   TOTEN  =      -875.91192006 eV

  energy  without entropy=     -875.91192006  energy(sigma->0) =     -875.91192006

 POSITION                                       TOTAL-FORCE (eV/Angst)
 -----------------------------------------------------------------------------------
      3.94429     11.66749      4.82753        -0.002054      0.001878     -0.003672
      0.00065      5.84108      0.81409         0.001716     -0.001425      0.002520
      2.52270     11.44325      2.61334        -0.057329      0.000001     -0.038724
      0.07423      8.53543      0.81092         0.016199      0.075304      0.007140
      1.95174      0.14934      6.63149        -0.020613     -0.002666      0.021135
      1.49668      5.77293      3.04554         0.032887     -0.003966      0.037690
      7.83892      3.14834      0.80941        -0.001901     -0.074626      0.005232
      2.29435     -5.77774      7.37240         0.059509      0.000174     -0.043082
      5.83691      0.06325      6.96614        -0.000948     -0.003492     -0.009994
      3.97898     -2.76294      4.86816         0.000125     -0.012947      0.005236
      6.01040      0.04319      3.02080         0.019606     -0.003123     -0.015866
      6.45904     -5.64653      6.57469        -0.039376      0.003276     -0.049008
      3.83937     14.37176      4.67098        -0.009515      0.078014     -0.013022
      5.25696     17.43951      2.26588         0.003476      0.001765     -0.003049
      2.12141      0.07834      2.69680         0.000959      0.002359      0.007995
      7.73142     20.41280      0.61868        -0.003209      0.010250     -0.004305
      1.69612     11.67590      6.28170        -0.038050      0.007132      0.042585
      1.29215     17.62634      3.45554         0.003233      0.002471     -0.003310
      0.06488     14.46564      1.03743         0.005782     -0.005431     -0.003883
      2.61176      5.89476      7.35648        -0.001403      0.003962     -0.007812
      5.35871     11.90809      7.04388         0.056786      0.007174      0.040152
      4.06298      8.96757      4.98921         0.000341     -0.083990      0.003974
      6.19332     11.64278      3.37217         0.041798     -0.007019     -0.040291
      6.56327      5.70851      6.16933         0.008826      0.004640      0.004277
      3.99307      2.93999      4.80697        -0.005757     -0.001733     -0.003715
      5.68786      5.90790      2.26369        -0.075119     -0.003511      0.054065
      3.96984     -5.79467      4.89435        -0.001454     -0.000056      0.002873
     -0.05377     17.43951      0.82461        -0.001589     -0.000563     -0.001278
      0.06586      2.74727      4.68293        -0.000641      0.002090      0.002043
      7.90925     -2.57696      4.94836         0.000274     -0.002121     -0.002130
      3.88188      2.96804      1.01505        -0.000898      0.002560      0.003842
      3.83562     20.56600      0.87591         0.000853     -0.005312      0.001378
      7.81044     14.57409      4.92833         0.000229      0.005372     -0.002608
      0.09885      8.73015      4.70399        -0.000256     -0.005003      0.001026
      3.97687     14.32133      0.76174         0.001124      0.004244      0.000163
      4.01658      8.72215      0.69862         0.001685     -0.003074     -0.001679
      3.98320      0.07661      4.82877        -0.001489      0.004310      0.000175
      3.99850      5.93004      4.75184         0.006656      0.002557      0.007572
      0.02530     11.52441      0.99806         0.026376      0.010295     -0.016643
      7.87685      0.16342      0.65658        -0.026841     -0.009769      0.012999
 -----------------------------------------------------------------------------------
    total drift:                               -0.026238      0.003841      0.006370
```

Its 40 atoms have −875.9119 eV, or −21.89780 eV each, and its largest force is 0.093 eV/Å. Those leftover forces are taken off the slab's, and the work that they do is added back to its energy, so that only the face moves the atoms.

The slab's point 1:

```
       N       E                     dE             d eps       ncg     rms          rms(c)
DAV:   1    -0.174481224693E+04   -0.17448E+04   -0.15184E+01  4935   0.127E+01    0.161E+01
DAV:   2    -0.174493157132E+04   -0.11932E+00   -0.21526E+00  6990   0.551E+00    0.137E+01
DAV:   3    -0.174473134981E+04    0.20022E+00   -0.76596E-01  6285   0.575E+00    0.222E+00
DAV:   4    -0.174477272646E+04   -0.41377E-01   -0.30187E-01  6375   0.223E+00    0.147E+00
DAV:   5    -0.174476546495E+04    0.72615E-02   -0.22319E-02  6960   0.817E-01    0.116E+00
DAV:   6    -0.174474897121E+04    0.16494E-01   -0.11144E-02  6315   0.780E-01    0.441E-01
DAV:   7    -0.174474587457E+04    0.30966E-02   -0.87590E-03  6390   0.266E-01    0.355E-01
DAV:   8    -0.174474342001E+04    0.24546E-02   -0.15596E-03  6840   0.252E-01    0.212E-01
DAV:   9    -0.174474226373E+04    0.11563E-02   -0.13103E-03  5760   0.181E-01    0.143E-01
DAV:  10    -0.174474389834E+04   -0.16346E-02   -0.26343E-03  5775   0.191E-01    0.108E-01
DAV:  11    -0.174474566177E+04   -0.17634E-02   -0.17391E-03  5925   0.160E-01    0.633E-02
DAV:  12    -0.174474816495E+04   -0.25032E-02   -0.26269E-03  5655   0.111E-01    0.582E-02
DAV:  13    -0.174474872942E+04   -0.56447E-03   -0.53814E-04  5820   0.735E-02    0.426E-02
DAV:  14    -0.174475037444E+04   -0.16450E-02   -0.40621E-04  4320   0.650E-02    0.469E-02
DAV:  15    -0.174475242873E+04   -0.20543E-02   -0.64103E-04  4815   0.520E-02    0.204E-02
DAV:  16    -0.174475299361E+04   -0.56488E-03   -0.15899E-04  4005   0.380E-02    0.157E-02
DAV:  17    -0.174475370134E+04   -0.70773E-03   -0.12828E-04  4155   0.402E-02    0.104E-02
DAV:  18    -0.174475440862E+04   -0.70728E-03   -0.16831E-04  4335   0.377E-02    0.897E-03
DAV:  19    -0.174475468282E+04   -0.27420E-03   -0.63661E-05  3510   0.297E-02    0.948E-03
DAV:  20    -0.174475488551E+04   -0.20269E-03   -0.44865E-05  3255   0.294E-02    0.595E-03
DAV:  21    -0.174475501624E+04   -0.13073E-03   -0.91538E-05  3750   0.338E-02    0.415E-03
DAV:  22    -0.174475504453E+04   -0.28287E-04   -0.22645E-05  3030   0.291E-02    0.262E-03
DAV:  23    -0.174475505429E+04   -0.97628E-05   -0.13771E-05  2910   0.276E-02
   1 F= -.17447551E+04 E0= -.17447551E+04  d E =-.524555E-33  mag=    20.0000

  FREE ENERGIE OF THE ION-ELECTRON SYSTEM (eV)
  ---------------------------------------------------
  free  energy   TOTEN  =     -1744.75505429 eV

  energy  without entropy=    -1744.75505429  energy(sigma->0) =    -1744.75505429

 dipolmoment           0.000000      0.000000      0.002243 electrons x Angstroem

 POSITION                                       TOTAL-FORCE (eV/Angst)
 -----------------------------------------------------------------------------------
      0.08343     17.48695     10.01694        -0.045263      0.046673     -0.100557
      4.00674      0.11980     14.04246         0.142772      0.021281     -0.006032
      0.04192      5.93454     18.02010         0.279685      0.011865     -0.556130
      3.89121     11.75419     22.01454         0.042263      0.043499      0.154205
      5.20854     23.11859      8.60348         0.094071      0.007577      0.168832
      5.15459     11.91215      7.94742         0.228050      0.072225      0.374528
      2.58896      5.88583      8.39537        -0.007069      0.016643      0.095499
      1.84106     17.49357      8.32100         0.503489      0.008177     -0.499757
      7.76568      8.94896      9.65166        -0.031826      0.058347      0.045961
      7.69584     14.97682      9.87185        -0.134590     -1.023213     -0.069709
      7.77145     20.01332      9.96760        -0.117534      0.982065      0.014410
      7.82398      2.90917     10.14840         0.000050      0.014840      0.053039
      5.80036     17.47080     11.36208        -0.747039     -0.035101      0.476887
      5.40190      6.02336     11.45447        -0.012369      0.005764      0.039565
      2.54532     23.08591     11.95800        -0.375227     -0.063751     -0.515378
      2.12845     11.80382     11.87399         0.037328     -0.011162      0.078161
      6.02786     11.73014     12.06270         0.047831     -0.011794     -0.007386
      1.50813     17.43676     12.07734         0.673226     -0.041814      0.873804
      6.41696      0.06681     12.68710        -0.015804      0.003638     -0.142305
      1.37417      6.02701     12.60982         0.016149      0.020517      0.034288
      3.90181      2.82407     13.88592         0.068180      0.166420      0.061145
      3.97190     14.58114     14.02191         0.012968      0.005009     -0.000453
      3.95781      8.87822     14.08310         0.026453      0.162894     -0.002759
      4.04181     20.60872     14.20415         0.064232     -0.277199      0.064448
      6.54210     17.34966     15.38427        -0.042925      0.017438     -0.035467
      1.75856      0.12821     15.49663        -0.296402      0.025271      0.398074
      6.43787      5.99462     15.78962        -0.046025     -0.004002     -0.069530
      1.93057     11.79050     15.84642        -0.230521     -0.006357      0.277167
      5.81574     11.70441     16.18107        -0.062067      0.003353     -0.187091
      5.42115      0.36040     16.25882         0.034515     -0.013718      0.076350
      2.59059     17.53591     16.57141         0.077376      0.019314     -0.141479
      2.27318      5.86341     16.58733         0.173819     -0.019138     -0.334273
      7.77270     20.50626     17.82469         0.001241     -0.012682      0.014463
      7.88020      3.24180     18.01542        -0.039699     -0.248482     -0.075931
      0.11551      8.62889     18.01693        -0.031619      0.358648     -0.129924
      0.10616     14.55911     18.24343        -0.025167     -0.044142     -0.041743
      5.81959      6.00454     19.38600        -0.791792      0.033124      0.506196
      5.33856     17.53329     19.51394         0.017650     -0.018691     -0.042676
      2.55701     11.64094     19.90019        -0.635957     -0.080238     -0.956984
      2.26315      0.19838     19.76906        -0.042500      0.001963     -0.033071
      6.22846      0.05966     20.70522        -0.111498      0.012411      0.051518
      1.52953      5.95551     20.03553         0.605764      0.035702      0.717603
      6.09245     11.79483     20.72125         0.932842      0.027259     -0.612879
      1.53156     17.49072     20.74871        -0.018695      0.006252     -0.045414
      4.05396     14.28598     22.08483         0.123000      1.070955      0.058124
      4.23789      3.22452     21.89646        -0.009965      0.034529     -0.048088
      4.02197     20.36570     22.22411        -0.016812     -0.004184     -0.064406
      4.20418      9.28148     22.19474         0.190995     -1.152411      0.014320
      6.76841      6.09029     23.41400        -0.064340      0.003270     -0.127006
      2.05754     11.74312     23.59867        -0.689755     -0.017768      0.644391
      6.59991     17.53448     24.10764        -0.177953     -0.092068     -0.351151
      2.19406      0.34281     23.79325         0.131282      0.000132     -0.184338
      0.13043      5.95125      9.95350         0.027740     -0.039651     -0.081101
      3.94867      5.84649     14.10928         0.072736      0.032240     -0.157727
     -0.01249     17.53298     18.03062         0.182353     -0.065304      0.378586
      4.26168     17.37318     22.24476         0.020438     -0.021050      0.093748
      3.79559     20.04206     10.04356        -0.104625      0.141855      0.002840
      3.86162      2.92844     10.16694        -0.008945      0.011467     -0.004327
      3.82101      9.12554      9.81925        -0.021426     -0.163306      0.142932
      3.69566     14.81962      9.98562        -0.015338     -0.070995      0.058431
      0.04469     14.38843     13.89786         0.019458     -0.017120     -0.102349
      0.07768     20.37131     13.91892         0.067550     -0.063658     -0.038559
      7.87289      3.02640     14.14327         0.027933      0.044193     -0.030169
     -0.01690      9.06420     14.16330         0.016621     -0.018144     -0.081851
      4.05786      8.81561     17.90463        -0.049756      0.041202      0.034298
      4.01815     14.41480     17.96775         0.000270      0.022697      0.071104
      3.87690     20.65947     18.08192         0.020068     -0.063896      0.037137
      3.92316      3.06151     18.22106        -0.015062      0.080231     -0.045866
      0.22270      3.11941     21.72036         0.025877     -0.051224      0.100713
      0.35348      9.03582     21.74363         0.010769     -0.042799      0.132317
      0.00717     14.45355     22.43299         0.080790      0.065489     -0.071334
      0.10106     20.43004     22.43074         0.028413      0.013043     -0.036083
      3.96203     11.71776     14.04370        -0.138687     -0.020545     -0.398941
      4.02709      0.12182     22.06795        -0.116467      0.003076      0.067910
      7.45290     11.93477      9.60371        -0.133357      0.007458     -0.092314
      7.54834     23.09199     10.10958        -0.072306      0.001926     -0.084916
      3.97733     17.57120     13.96678         0.079387     -0.037827     -0.118815
      0.01316      0.25689     17.86259         0.143045      0.002903      0.013571
      0.06658     11.61788     18.20407         0.045207      0.086708      0.226169
      4.43044      6.13091     21.93165         0.102498      0.001890      0.073532
 -----------------------------------------------------------------------------------
    total drift:                               -0.046031      0.034209     -0.085996
```

The slab's point 2:

```
       N       E                     dE             d eps       ncg     rms          rms(c)
DAV:   1    -0.170555434781E+04   -0.17056E+04   -0.40351E+03  5505   0.203E+02    0.103E+02
DAV:   2    -0.174445835346E+04   -0.38904E+02   -0.36306E+02  6885   0.575E+01    0.120E+01
DAV:   3    -0.174592229192E+04   -0.14639E+01   -0.13538E+01  6990   0.164E+01    0.181E+01
DAV:   4    -0.174593013422E+04   -0.78423E-02   -0.98195E-01  7005   0.390E+00    0.161E+01
DAV:   5    -0.174586744475E+04    0.62689E-01   -0.19665E-01  6795   0.164E+00    0.123E+01
DAV:   6    -0.174580933450E+04    0.58110E-01   -0.34717E-01  5850   0.170E+00    0.458E+00
DAV:   7    -0.174582233758E+04   -0.13003E-01   -0.13015E-01  6600   0.890E-01    0.240E+00
DAV:   8    -0.174582315170E+04   -0.81412E-03   -0.92796E-03  7080   0.431E-01    0.145E+00
DAV:   9    -0.174582216940E+04    0.98229E-03   -0.35321E-03  6465   0.351E-01    0.416E-01
DAV:  10    -0.174582141292E+04    0.75648E-03   -0.39953E-03  6540   0.201E-01    0.153E-01
DAV:  11    -0.174582152036E+04   -0.10744E-03   -0.98098E-04  6225   0.833E-02    0.120E-01
DAV:  12    -0.174582139957E+04    0.12079E-03   -0.26364E-04  4740   0.771E-02    0.791E-02
DAV:  13    -0.174582153497E+04   -0.13540E-03   -0.61351E-04  5685   0.911E-02    0.381E-02
DAV:  14    -0.174582199457E+04   -0.45961E-03   -0.52067E-04  5145   0.633E-02    0.306E-02
DAV:  15    -0.174582251811E+04   -0.52353E-03   -0.11255E-04  4230   0.474E-02    0.263E-02
DAV:  16    -0.174582341025E+04   -0.89214E-03   -0.23048E-04  4305   0.688E-02    0.260E-02
DAV:  17    -0.174582395183E+04   -0.54158E-03   -0.26788E-04  4995   0.388E-02    0.194E-02
DAV:  18    -0.174582429798E+04   -0.34615E-03   -0.37933E-05  3120   0.274E-02    0.169E-02
DAV:  19    -0.174582504964E+04   -0.75167E-03   -0.86452E-05  3675   0.320E-02    0.777E-03
DAV:  20    -0.174582545561E+04   -0.40596E-03   -0.64211E-05  3450   0.307E-02    0.507E-03
DAV:  21    -0.174582566377E+04   -0.20816E-03   -0.27211E-05  3090   0.303E-02    0.438E-03
DAV:  22    -0.174582587062E+04   -0.20686E-03   -0.30629E-05  3000   0.292E-02    0.282E-03
DAV:  23    -0.174582602614E+04   -0.15552E-03   -0.42273E-05  3195   0.326E-02    0.271E-03
DAV:  24    -0.174582606970E+04   -0.43562E-04   -0.17406E-05  2940   0.289E-02    0.213E-03
DAV:  25    -0.174582610578E+04   -0.36073E-04   -0.16071E-05  2940   0.267E-02    0.153E-03
DAV:  26    -0.174582612480E+04   -0.19021E-04   -0.11256E-05  2880   0.263E-02
   1 F= -.17458261E+04 E0= -.17458261E+04  d E =-.847107E-77  mag=    20.0000

  FREE ENERGIE OF THE ION-ELECTRON SYSTEM (eV)
  ---------------------------------------------------
  free  energy   TOTEN  =     -1745.82612480 eV

  energy  without entropy=    -1745.82612480  energy(sigma->0) =    -1745.82612480

 dipolmoment           0.000000      0.000000     -0.042305 electrons x Angstroem
```

The slab's point 3:

```
       N       E                     dE             d eps       ncg     rms          rms(c)
DAV:   1    -0.172330335431E+04   -0.17233E+04   -0.21312E+03  5175   0.157E+02    0.301E+01
DAV:   2    -0.174507391314E+04   -0.21771E+02   -0.20284E+02  6810   0.378E+01    0.614E+00
DAV:   3    -0.174593128854E+04   -0.85738E+00   -0.64211E+00  6990   0.112E+01    0.610E+00
DAV:   4    -0.174595877680E+04   -0.27488E-01   -0.47409E-01  6990   0.258E+00    0.514E+00
DAV:   5    -0.174593634079E+04    0.22436E-01   -0.18906E-01  6165   0.207E+00    0.231E+00
DAV:   6    -0.174594355360E+04   -0.72128E-02   -0.93826E-02  6405   0.665E-01    0.111E+00
DAV:   7    -0.174594925011E+04   -0.56965E-02   -0.13453E-02  6765   0.375E-01    0.436E-01
DAV:   8    -0.174595204970E+04   -0.27996E-02   -0.36780E-03  6540   0.236E-01    0.187E-01
DAV:   9    -0.174595303860E+04   -0.98890E-03   -0.18743E-03  6225   0.119E-01    0.766E-02
DAV:  10    -0.174595349324E+04   -0.45464E-03   -0.70471E-04  6525   0.129E-01    0.395E-02
DAV:  11    -0.174595368721E+04   -0.19397E-03   -0.11740E-04  4410   0.428E-02    0.285E-02
DAV:  12    -0.174595396378E+04   -0.27657E-03   -0.19234E-04  4800   0.621E-02    0.164E-02
DAV:  13    -0.174595415145E+04   -0.18768E-03   -0.73273E-05  3780   0.283E-02    0.128E-02
DAV:  14    -0.174595449731E+04   -0.34586E-03   -0.49916E-05  3045   0.370E-02    0.896E-03
DAV:  15    -0.174595477923E+04   -0.28193E-03   -0.73506E-05  3645   0.349E-02    0.657E-03
DAV:  16    -0.174595509752E+04   -0.31829E-03   -0.91522E-05  3645   0.401E-02    0.489E-03
DAV:  17    -0.174595526331E+04   -0.16579E-03   -0.37415E-05  3180   0.311E-02    0.368E-03
DAV:  18    -0.174595542838E+04   -0.16507E-03   -0.32258E-05  3000   0.293E-02    0.284E-03
DAV:  19    -0.174595558479E+04   -0.15642E-03   -0.40745E-05  3195   0.329E-02    0.218E-03
DAV:  20    -0.174595566221E+04   -0.77415E-04   -0.19530E-05  3000   0.280E-02    0.171E-03
DAV:  21    -0.174595571067E+04   -0.48457E-04   -0.15216E-05  2940   0.279E-02    0.167E-03
DAV:  22    -0.174595574767E+04   -0.37005E-04   -0.12931E-05  2880   0.265E-02    0.113E-03
DAV:  23    -0.174595578583E+04   -0.38156E-04   -0.14904E-05  2835   0.256E-02    0.119E-03
DAV:  24    -0.174595579402E+04   -0.81987E-05   -0.10347E-05  2955   0.253E-02
   1 F= -.17459558E+04 E0= -.17459558E+04  d E =-.199702E-50  mag=    20.0000

  FREE ENERGIE OF THE ION-ELECTRON SYSTEM (eV)
  ---------------------------------------------------
  free  energy   TOTEN  =     -1745.95579402 eV

  energy  without entropy=    -1745.95579402  energy(sigma->0) =    -1745.95579402

 dipolmoment           0.000000      0.000000      0.032408 electrons x Angstroem
```

The slab's point 4, which is its lowest:

```
       N       E                     dE             d eps       ncg     rms          rms(c)
DAV:   1    -0.174131768167E+04   -0.17413E+04   -0.61300E+02  4365   0.452E+01    0.717E+00
DAV:   2    -0.174584937945E+04   -0.45317E+01   -0.40512E+01  6645   0.193E+01    0.168E+00
DAV:   3    -0.174601730514E+04   -0.16793E+00   -0.16314E+00  6825   0.478E+00    0.150E+00
DAV:   4    -0.174601082915E+04    0.64760E-02   -0.12010E-01  6975   0.123E+00    0.133E+00
DAV:   5    -0.174599013061E+04    0.20699E-01   -0.88154E-02  5895   0.740E-01    0.468E-01
DAV:   6    -0.174599516682E+04   -0.50362E-02   -0.45718E-02  6585   0.360E-01    0.267E-01
DAV:   7    -0.174599609570E+04   -0.92888E-03   -0.35353E-03  6975   0.166E-01    0.212E-01
DAV:   8    -0.174599704652E+04   -0.95083E-03   -0.23021E-03  5280   0.123E-01    0.119E-01
DAV:   9    -0.174599709911E+04   -0.52588E-04   -0.12911E-03  6285   0.754E-02    0.583E-02
DAV:  10    -0.174599722527E+04   -0.12616E-03   -0.25936E-04  5655   0.431E-02    0.422E-02
DAV:  11    -0.174599744238E+04   -0.21711E-03   -0.12027E-04  4500   0.364E-02    0.201E-02
DAV:  12    -0.174599759672E+04   -0.15435E-03   -0.14255E-04  4830   0.340E-02    0.119E-02
DAV:  13    -0.174599767349E+04   -0.76772E-04   -0.43628E-05  3495   0.257E-02    0.976E-03
DAV:  14    -0.174599784233E+04   -0.16884E-03   -0.53826E-05  3360   0.314E-02    0.700E-03
DAV:  15    -0.174599797755E+04   -0.13522E-03   -0.67001E-05  3810   0.289E-02    0.463E-03
DAV:  16    -0.174599806428E+04   -0.86729E-04   -0.28824E-05  3135   0.273E-02    0.392E-03
DAV:  17    -0.174599815959E+04   -0.95311E-04   -0.33061E-05  3180   0.283E-02    0.296E-03
DAV:  18    -0.174599821948E+04   -0.59891E-04   -0.19227E-05  2955   0.280E-02    0.205E-03
DAV:  19    -0.174599829166E+04   -0.72175E-04   -0.39261E-05  3105   0.289E-02    0.165E-03
DAV:  20    -0.174599831383E+04   -0.22169E-04   -0.14011E-05  2955   0.269E-02
   1 F= -.17459983E+04 E0= -.17459983E+04  d E =-.192645E-59  mag=    20.0000

  FREE ENERGIE OF THE ION-ELECTRON SYSTEM (eV)
  ---------------------------------------------------
  free  energy   TOTEN  =     -1745.99831383 eV

  energy  without entropy=    -1745.99831383  energy(sigma->0) =    -1745.99831383

 dipolmoment           0.000000      0.000000     -0.036363 electrons x Angstroem

 POSITION                                       TOTAL-FORCE (eV/Angst)
 -----------------------------------------------------------------------------------
      0.06159     17.46749     10.23733        -0.005914     -0.010330     -0.001905
      4.00674      0.11980     14.04246        -0.311151     -0.020095     -0.337041
      0.04192      5.93454     18.02010         0.200686      0.045540      0.197728
      3.88539     11.70228     21.90354         0.005466      0.002242     -0.014824
      5.13288     23.18016      8.62215        -0.012623     -0.016724     -0.009475
      5.01817     11.78415      8.43559         0.038337     -0.004603      0.041936
      2.68731      5.89667      8.55292        -0.008359      0.003129     -0.003067
      1.88787     17.45234      8.55266         0.025637     -0.004341     -0.038138
      7.70675      8.86366     10.00682        -0.010710      0.007300      0.000483
      7.64255     14.78031     10.11769         0.002675     -0.064037      0.026159
      7.66145     20.14656     10.16561         0.018280      0.059812      0.025368
      7.84209      2.92654     10.26388         0.002166      0.010804     -0.004205
      5.56304     17.46175     11.32727        -0.065174      0.001838      0.042876
      5.48987      5.87372     11.56086        -0.011096     -0.007432     -0.015655
      2.34441     23.10310     11.78968         0.053484      0.031020      0.327844
      2.12900     11.72441     11.95941        -0.002659      0.010719      0.024662
      6.13984     11.68448     12.25678        -0.003026     -0.000258     -0.021549
      1.42676     17.40648     12.43198         0.030713      0.004973      0.025582
      6.23181      0.10213     12.61962         0.212861     -0.016674     -0.135282
      1.39756      6.04525     12.62649        -0.000188      0.005826      0.000955
      3.90181      2.82407     13.88592        -0.013957      0.058174      0.083968
      3.97190     14.58114     14.02191         0.012321      0.035491      0.018123
      3.95781      8.87822     14.08310         0.039314     -0.008297      0.044200
      4.04181     20.60872     14.20415        -0.016807     -0.082379     -0.019152
      6.54210     17.34966     15.38427         0.000489      0.016279     -0.018622
      1.75856      0.12821     15.49663        -0.206522      0.013357      0.234161
      6.43787      5.99462     15.78962        -0.026429     -0.012442      0.093223
      1.93057     11.79050     15.84642        -0.190033     -0.002902      0.198904
      5.81574     11.70441     16.18107        -0.103029      0.001029     -0.158840
      5.42115      0.36040     16.25882         0.009648     -0.014187      0.047362
      2.59059     17.53591     16.57141         0.043386      0.022851     -0.128435
      2.27318      5.86341     16.58733         0.079299     -0.022415     -0.154006
      7.77270     20.50626     17.82469         0.004063      0.025290      0.051572
      7.88020      3.24180     18.01542        -0.044847     -0.046595      0.025277
      0.11551      8.62889     18.01693        -0.042236      0.074125     -0.004720
      0.10616     14.55911     18.24343        -0.008896     -0.039375     -0.026475
      5.67001      6.01222     19.51971         0.031075     -0.013356     -0.016535
      5.29893     17.53045     19.38002        -0.004998     -0.000563      0.002621
      2.61270     11.58266     19.65849        -0.044401      0.004654     -0.027948
      2.23628      0.20381     19.72151        -0.006830     -0.004760      0.022686
      6.17324      0.11904     20.58963         0.007539      0.008703     -0.008093
      1.65307      5.92981     20.20537        -0.032938     -0.010376     -0.063905
      6.30960     11.77920     20.70095         0.030810     -0.006762     -0.023676
      1.56619     17.53707     20.62349         0.012734      0.005476     -0.008163
      4.09830     14.39971     21.94829         0.006463      0.062733     -0.018886
      4.24707      3.10801     21.89806        -0.003936     -0.004944     -0.008292
      4.00421     20.40317     21.94619         0.004848      0.000321     -0.000515
      4.30264      9.07845     21.97368        -0.001966     -0.052670      0.002439
      6.84262      5.94198     23.42379         0.007242      0.013989      0.008447
      2.02191     11.68895     23.55733        -0.017669     -0.001122      0.043585
      6.72993     17.53003     23.63370        -0.030959     -0.003412     -0.031910
      2.16259      0.23466     23.71456        -0.016635     -0.009699      0.011804
      0.15452      5.89878      9.95867         0.003224     -0.005916     -0.003084
      3.94867      5.84649     14.10928         0.068384      0.001917     -0.001872
     -0.01249     17.53298     18.03062         0.197100     -0.078936      0.115249
      4.24816     17.42462     22.11087        -0.001053     -0.000917     -0.003899
      3.65292     20.23666     10.13500         0.002943     -0.009073     -0.016190
      3.84470      2.89650     10.23118        -0.001041      0.008705     -0.013133
      3.80328      8.87448     10.33082        -0.002398     -0.007637      0.006619
      3.60910     14.64573     10.23641        -0.000974     -0.001441      0.004665
      0.04469     14.38843     13.89786         0.003797     -0.077505      0.049238
      0.07768     20.37131     13.91892        -0.018873      0.107098      0.024473
      7.87289      3.02640     14.14327         0.003028      0.020212     -0.060625
     -0.01690      9.06420     14.16330         0.043150     -0.041931     -0.040228
      4.05786      8.81561     17.90463        -0.003762     -0.056673      0.002721
      4.01815     14.41480     17.96775         0.020482      0.070683     -0.033544
      3.87690     20.65947     18.08192         0.016312     -0.072326     -0.016930
      3.92316      3.06151     18.22106        -0.000818      0.099781     -0.032632
      0.31981      2.99697     21.83459        -0.001406      0.027792     -0.029845
      0.35950      8.89978     21.88676        -0.001501     -0.023578     -0.026089
      0.20771     14.52531     22.13768         0.005450      0.001413     -0.005412
      0.14853     20.52586     22.04410         0.001670     -0.001991     -0.008782
      3.96203     11.71776     14.04370        -0.100523      0.021987     -0.209976
      4.00029      0.13487     22.00517        -0.000764      0.005203     -0.004962
      7.45928     11.82139      9.73570        -0.014114     -0.012752      0.018033
      7.49543     23.14179     10.09019         0.004742      0.005933     -0.042429
      3.97733     17.57120     13.96678         0.184898     -0.066908      0.133187
      0.01316      0.25689     17.86259         0.019820      0.000886     -0.064011
      0.06658     11.61788     18.20407        -0.066675      0.039286     -0.044159
      4.41159      6.01744     22.07949         0.003352      0.001763      0.000963
 -----------------------------------------------------------------------------------
    total drift:                               -0.033569      0.104977     -0.070901

 magnetization (x)

# of ion       s       p       d       f       tot
--------------------------------------------------
    1        0.028   0.022   4.354   0.000   4.404
    2        0.023   0.019   4.384   0.000   4.426
    3        0.023   0.019   4.390   0.000   4.433
    4        0.027   0.022   4.360   0.000   4.409
    5        0.000   0.002   0.000   0.000   0.003
    6        0.000   0.000   0.000   0.000   0.000
    7        0.000   0.000   0.000   0.000   0.000
    8        0.002   0.020   0.002   0.000   0.024
    9        0.000   0.001   0.000   0.000   0.002
   10        0.004   0.010   0.002   0.000   0.016
   11        0.004   0.012   0.002   0.000   0.018
   12        0.000   0.002   0.000   0.000   0.002
   13        0.003   0.006   0.002   0.000   0.011
   14        0.000   0.000   0.000   0.000   0.001
   15        0.003   0.013   0.001   0.000   0.017
   16        0.000   0.001   0.000   0.000   0.001
   17        0.000   0.001   0.000   0.000   0.001
   18        0.004   0.018   0.003   0.000   0.025
   19        0.004   0.009   0.002   0.000   0.015
   20        0.000   0.000   0.000   0.000   0.001
   21        0.003   0.014   0.002   0.000   0.019
   22        0.000   0.002   0.000   0.000   0.002
   23        0.000   0.001   0.000   0.000   0.001
   24        0.003   0.010   0.002   0.000   0.015
   25        0.000   0.002   0.000   0.000   0.002
   26        0.004   0.007   0.002   0.000   0.013
   27        0.003   0.013   0.002   0.000   0.017
   28        0.000   0.002   0.000   0.000   0.002
   29        0.000   0.001   0.000   0.000   0.001
   30        0.003   0.011   0.002   0.000   0.016
   31        0.000   0.002   0.000   0.000   0.002
   32        0.003   0.015   0.002   0.000   0.021
   33        0.000   0.002   0.000   0.000   0.002
   34        0.004   0.009   0.002   0.000   0.015
   35        0.003   0.010   0.002   0.000   0.015
   36        0.000   0.002   0.000   0.000   0.002
   37        0.004   0.007   0.002   0.000   0.013
   38        0.000   0.000   0.000   0.000   0.000
   39        0.004   0.017   0.003   0.000   0.024
   40        0.000   0.002   0.000   0.000   0.002
   41        0.000   0.001   0.000   0.000   0.001
   42        0.003   0.014   0.001   0.000   0.019
   43        0.003   0.005   0.002   0.000   0.010
   44        0.000   0.000   0.000   0.000   0.000
   45        0.004   0.014   0.002   0.000   0.019
   46        0.000   0.002   0.000   0.000   0.002
   47        0.000   0.000   0.000   0.000   0.000
   48        0.004   0.013   0.002   0.000   0.018
   49        0.000   0.002   0.000   0.000   0.002
   50        0.002   0.023   0.002   0.000   0.028
   51        0.000   0.000   0.000   0.000   0.000
   52        0.000   0.001   0.000   0.000   0.001
   53        0.000   0.000   0.001   0.000   0.001
   54        0.003   0.001   0.005   0.000   0.009
   55        0.001   0.000   0.001   0.000   0.002
   56        0.001   0.000   0.002   0.000   0.004
   57        0.000   0.000   0.000   0.000   0.001
   58        0.000   0.000   0.000   0.000   0.000
   59        0.000   0.000   0.000   0.000   0.000
   60        0.000   0.000   0.000   0.000   0.001
   61        0.000   0.000   0.000   0.000   0.000
   62        0.000   0.000   0.000   0.000   0.001
   63        0.000   0.000   0.000   0.000   0.001
   64        0.000   0.000   0.000   0.000   0.000
   65        0.000   0.000   0.000   0.000   0.001
   66        0.000   0.000   0.000   0.000   0.000
   67        0.000   0.000   0.000   0.000   0.000
   68        0.000   0.000   0.000   0.000   0.001
   69        0.000   0.000   0.000   0.000   0.000
   70        0.000   0.000   0.000   0.000   0.001
   71        0.000   0.000   0.000   0.000   0.001
   72        0.000   0.000   0.000   0.000   0.000
   73        0.001   0.001  -0.000   0.000   0.002
   74        0.001   0.001   0.000   0.000   0.001
   75       -0.000   0.007   0.000   0.000   0.007
   76       -0.000   0.015   0.000   0.000   0.015
   77        0.001   0.011   0.001   0.000   0.012
   78       -0.000   0.016   0.000   0.000   0.017
   79        0.000   0.013   0.000   0.000   0.014
   80       -0.000   0.012   0.000   0.000   0.013
--------------------------------------------------
tot          0.189   0.460  17.549   0.002  18.200
```

The whole job in r²SCAN+rVV10+U, with the crystal's run, took 186 minutes on a machine with 60 CPU cores. For each point the relaxation's driver returned the following. Its force is the largest on a free atom, after the crystal's are taken off.

| Point | Energy (eV) | Work added back (eV) | Largest force (eV/Å) | Surface energy (J/m²) | Expected further fall (J/m²) | Electronic cycles |
| --- | --- | --- | --- | --- | --- | --- |
| 1 | −1744.7551 | −0.1663 | 1.108 | 0.3017 | 0.0618 | 23 |
| 2 | −1745.8261 | −0.0327 | 0.561 | 0.2607 | 0.0129 | 26 |
| 3 | −1745.9558 | −0.0374 | 0.570 | 0.2548 | 0.0046 | 24 |
| 4 | −1745.9983 | −0.0272 | 0.378 | 0.2534 | 0.0031 | 20 |

At the lowest point, γ = (E_slab + W − N e_crystal)/2A = (−1745.9983 + (−0.0272) − 80 × (−21.89780))/(2 × 183.31) = 0.01582 eV/Å², or 0.253 J/m². PET-OMat gave 0.133. The largest force on a held atom is 0.46 eV/Å. The relaxation ends here, since a further step is expected to gain under 0.004 J/m².

To test the thickness, the same cut is relaxed in PET-OMat with more repeats and a deeper skin of free atoms, in the cut's own symmetry. It returned:

| Atoms | Thickness (Å) | Energy (eV) | Crystal's energy per atom (eV) | γ (J/m²) |
| --- | --- | --- | --- | --- |
| 80 | 15.65 | −285.4639 | −3.606466 | 0.1334 |
| 120 | 23.64 | −430.6304 | −3.606466 | 0.0938 |

Once relaxed it has Br outermost. The atom that moved most is Br 5, by 0.76 Å. The atoms are numbered in the order of VASP's output. In the table x and y lie in the face and z is the height above the slab's middle, all in Å. The move is from the atom's place in the crystal, and a positive outward move is away from the middle. Neighbours are counted out to the bonds' cutoffs.

| Atom | x | y | z | Move | Outward | Neighbours in the crystal, as cut and relaxed |
| --- | --- | --- | --- | --- | --- | --- |
| Mn 1 | 0.062 | 17.467 | −5.776 | 0.224 | −0.208 | 6, 5, 5 |
| Mn 2 | 4.007 | 0.120 | −1.971 | held |  | 6, 6, 6 |
| Mn 3 | 0.042 | 5.935 | 2.006 | held |  | 6, 6, 6 |
| Mn 4 | 3.885 | 11.702 | 5.890 | 0.174 | −0.130 | 6, 5, 5 |
| Br 5 | 5.216 | −0.009 | −7.392 | 0.759 | −0.432 | 6, 3, 3 |
| Br 6 | 5.018 | 11.784 | −7.578 | 0.399 | −0.168 | 6, 3, 3 |
| Br 7 | 2.687 | 5.897 | −7.461 | 0.080 | +0.027 | 6, 3, 3 |
| Br 8 | 1.888 | 17.452 | −7.461 | 0.328 | +0.044 | 6, 3, 3 |
| Br 9 | 7.707 | 8.864 | −6.007 | 0.194 | −0.173 | 6, 5, 5 |
| Br 10 | 7.643 | 14.780 | −5.896 | 0.199 | −0.093 | 6, 5, 5 |
| Br 11 | −0.244 | 20.147 | −5.848 | 0.329 | −0.140 | 6, 5, 5 |
| Br 12 | −0.063 | 2.927 | −5.750 | 0.191 | −0.012 | 6, 5, 5 |
| Br 13 | 5.563 | 17.462 | −4.686 | 0.203 | +0.151 | 6, 6, 6 |
| Br 14 | 5.490 | 5.874 | −4.453 | 0.189 | −0.080 | 6, 6, 6 |
| Br 15 | 2.344 | 23.103 | −4.224 | 0.163 | +0.039 | 6, 6, 6 |
| Br 16 | 2.129 | 11.724 | −4.054 | 0.056 | −0.048 | 6, 6, 6 |
| Br 17 | 6.140 | 11.684 | −3.757 | 0.152 | −0.021 | 6, 6, 6 |
| Br 18 | 1.427 | 17.406 | −3.582 | 0.178 | −0.172 | 6, 6, 6 |
| Br 19 | 6.232 | 0.102 | −3.394 | 0.041 | −0.033 | 6, 6, 6 |
| Br 20 | 1.398 | 6.045 | −3.387 | 0.070 | +0.044 | 5, 5, 6 |
| Br 21 | 3.902 | 2.824 | −2.128 | held |  | 6, 6, 6 |
| Br 22 | 3.972 | 14.581 | −1.992 | held |  | 6, 6, 6 |
| Br 23 | 3.958 | 8.878 | −1.931 | held |  | 6, 6, 6 |
| Br 24 | 4.042 | 20.609 | −1.810 | held |  | 6, 6, 6 |
| Br 25 | 6.542 | 17.350 | −0.629 | held |  | 5, 5, 5 |
| Br 26 | 1.759 | 0.128 | −0.517 | held |  | 6, 6, 6 |
| Br 27 | 6.438 | 5.995 | −0.224 | held |  | 6, 6, 6 |
| Br 28 | 1.931 | 11.790 | −0.167 | held |  | 6, 6, 6 |
| Br 29 | 5.816 | 11.704 | 0.167 | held |  | 6, 6, 6 |
| Br 30 | 5.421 | 0.360 | 0.245 | held |  | 6, 6, 6 |
| Br 31 | 2.591 | 17.536 | 0.558 | held |  | 6, 6, 6 |
| Br 32 | 2.273 | 5.863 | 0.574 | held |  | 6, 6, 6 |
| Br 33 | 7.773 | 20.506 | 1.811 | held |  | 6, 6, 6 |
| Br 34 | 7.880 | 3.242 | 2.002 | held |  | 6, 6, 6 |
| Br 35 | 0.116 | 8.629 | 2.003 | held |  | 6, 6, 6 |
| Br 36 | 0.106 | 14.559 | 2.230 | held |  | 6, 6, 6 |
| Br 37 | 5.670 | 6.012 | 3.506 | 0.078 | +0.050 | 6, 6, 6 |
| Br 38 | 5.299 | 17.530 | 3.366 | 0.092 | −0.092 | 6, 6, 6 |
| Br 39 | 2.613 | 11.583 | 3.645 | 0.174 | −0.161 | 6, 6, 6 |
| Br 40 | 2.236 | 0.204 | 3.708 | 0.198 | −0.181 | 6, 6, 6 |
| Br 41 | 6.173 | 0.119 | 4.576 | 0.383 | +0.363 | 6, 6, 6 |
| Br 42 | 1.653 | 5.930 | 4.192 | 0.139 | −0.046 | 6, 6, 6 |
| Br 43 | 6.310 | 11.779 | 4.687 | 0.150 | +0.123 | 6, 6, 6 |
| Br 44 | 1.566 | 17.537 | 4.610 | 0.298 | −0.038 | 5, 5, 6 |
| Br 45 | 4.098 | 14.400 | 5.935 | 0.238 | +0.071 | 6, 5, 5 |
| Br 46 | 4.247 | 3.108 | 5.884 | 0.253 | −0.115 | 6, 5, 5 |
| Br 47 | 4.004 | 20.403 | 5.932 | 0.186 | −0.128 | 6, 5, 5 |
| Br 48 | 4.303 | 9.078 | 5.960 | 0.298 | −0.222 | 6, 5, 5 |
| Br 49 | 6.843 | 5.942 | 7.410 | 0.280 | +0.048 | 5, 3, 3 |
| Br 50 | 2.022 | 11.689 | 7.544 | 0.304 | +0.070 | 6, 3, 3 |
| Br 51 | 6.730 | 17.530 | 7.620 | 0.362 | −0.147 | 6, 3, 3 |
| Br 52 | 2.163 | 0.235 | 7.701 | 0.210 | −0.123 | 6, 3, 3 |
| Sr 53 | 0.155 | 5.899 | −6.055 | 0.167 | +0.081 | 6, 5, 5 |
| Sr 54 | 3.949 | 5.846 | −1.904 | held |  | 6, 6, 6 |
| Sr 55 | −0.012 | 17.533 | 2.017 | held |  | 6, 6, 6 |
| Sr 56 | 4.248 | 17.425 | 6.097 | 0.327 | +0.011 | 6, 5, 5 |
| Cs 57 | 3.653 | 20.237 | −5.879 | 0.427 | −0.221 | 12, 9, 9 |
| Cs 58 | 3.845 | 2.897 | −5.783 | 0.343 | −0.255 | 11, 8, 9 |
| Cs 59 | 3.803 | 8.874 | −5.683 | 0.295 | −0.240 | 11, 9, 9 |
| Cs 60 | 3.609 | 14.646 | −5.777 | 0.254 | −0.006 | 12, 9, 9 |
| Cs 61 | 0.045 | 14.388 | −2.116 | held |  | 12, 12, 12 |
| Cs 62 | 0.078 | 20.371 | −2.095 | held |  | 12, 12, 12 |
| Cs 63 | 7.873 | 3.026 | −1.870 | held |  | 12, 12, 12 |
| Cs 64 | −0.017 | 9.064 | −1.850 | held |  | 12, 12, 12 |
| Cs 65 | 4.058 | 8.816 | 1.891 | held |  | 12, 12, 12 |
| Cs 66 | 4.018 | 14.415 | 1.954 | held |  | 11, 11, 12 |
| Cs 67 | 3.877 | 20.659 | 2.068 | held |  | 11, 11, 11 |
| Cs 68 | 3.923 | 3.062 | 2.207 | held |  | 12, 12, 12 |
| Cs 69 | 0.320 | 2.997 | 5.821 | 0.269 | −0.054 | 12, 9, 9 |
| Cs 70 | 0.359 | 8.900 | 5.873 | 0.233 | −0.023 | 12, 9, 9 |
| Cs 71 | 8.113 | 14.525 | 6.124 | 0.297 | +0.003 | 12, 9, 9 |
| Cs 72 | 0.149 | 20.526 | 6.030 | 0.281 | −0.110 | 12, 9, 9 |
| Hg 73 | 3.962 | 11.718 | −1.970 | held |  | 6, 6, 6 |
| Hg 74 | 4.000 | 0.135 | 5.991 | 0.052 | −0.030 | 6, 5, 5 |
| Pb 75 | 7.459 | 11.821 | −6.278 | 0.419 | +0.136 | 6, 5, 5 |
| Pb 76 | −0.410 | 23.142 | −5.924 | 0.432 | +0.123 | 6, 5, 5 |
| Pb 77 | 3.977 | 17.571 | −2.047 | held |  | 6, 6, 6 |
| Pb 78 | 0.013 | 0.257 | 1.849 | held |  | 6, 6, 6 |
| Pb 79 | 0.067 | 11.618 | 2.190 | held |  | 6, 6, 6 |
| Pb 80 | 4.412 | 6.017 | 6.066 | 0.391 | +0.122 | 6, 5, 5 |

These are the cut slab's bonds that have an atom within 2 Å of the outermost ones, with the same pairs of atoms after relaxing.

| Bond | Count | Mean and range as cut (Å) | Relaxed (Å) |
| --- | --- | --- | --- |
| Hg–Br | 5 | 2.793 (2.72 to 2.86) | 2.780 (2.51 to 2.99) |
| Mn–Br | 10 | 2.679 (2.64 to 2.71) | 2.626 (2.48 to 2.71) |
| Pb–Br | 15 | 2.981 (2.94 to 3.05) | 2.988 (2.77 to 3.40) |
| Sr–Br | 10 | 2.989 (2.96 to 3.03) | 2.979 (2.90 to 3.07) |
| Cs–Br | 79 | 3.944 (3.60 to 4.88) | 3.910 (3.56 to 4.96) |

#### F2-60

It stands for 15% of the weight, and its P1 cell has a = 7.894, b = 14.040 and c = 14.124 Å, α = 69.4°, β = 90.0° and γ = 89.7°. In PET-OMat its faces have (011) 0.199, (0 1 −1) 0.209, (100) 0.212, (110) 0.216, (021) 0.218, (1 1 −1) 0.219, (1 −1 1) 0.221, (1 0 −1) 0.223, (101) 0.229, (001) 0.240, (010) 0.251 and (012) 0.276 J/m².

##### The (011) face of F2-60

The slab has 80 atoms in 2 repeats of the crystal, and as cut is 20.8 Å thick between its outermost atoms, with 16.4 Å of vacuum. Its surface cell is 7.894 by 16.028 Å at 89.8°, with an area of 126.53 Å², and its k-mesh is 3×1×1. The cut breaks 16 Cs–Br bonds, 1 Sr–Br bond, 1 Mn–Br bond, 1 Hg–Br bond and 1 Pb–Br bond in each surface cell. For speed the projectors are applied in real space, here and in the crystal's run. Its two sides differ, so a dipole correction is applied, and the energy is the mean of the two. The 40 atoms nearest the middle are held.

The crystal itself is calculated first, in a cell with the same surface vectors and a 3×1×2 mesh, so that errors of the mesh cancel. VASP printed:

```
  FREE ENERGIE OF THE ION-ELECTRON SYSTEM (eV)
  ---------------------------------------------------
  free  energy   TOTEN  =      -875.87184587 eV

  energy  without entropy=     -875.87184587  energy(sigma->0) =     -875.87184587

 POSITION                                       TOTAL-FORCE (eV/Angst)
 -----------------------------------------------------------------------------------
      3.91051      4.10255     10.14779         0.018412      0.010001      0.014044
     -0.01074      0.05967      4.35382        -0.001535      0.001980     -0.000352
      2.03338      6.28260      4.31713         0.035494     -0.040969      0.001690
      7.84171      8.07910      1.51031        -0.004193      0.004213      0.003682
      1.80065     10.26991      4.27458         0.011084     -0.011633     -0.001278
      1.25656     -2.47575     10.17169         0.001091      0.010522      0.000166
      7.73449     -0.15177      7.06481        -0.006688      0.006746      0.056894
      2.34636      1.92601     10.23896        -0.046076     -0.057696     -0.003675
      5.81332      9.84752      4.40955        -0.035723      0.010330      0.003609
      4.06684     12.05238      1.25908         0.000071     -0.007062      0.062897
      6.45797     -2.14029      4.06391        -0.056787     -0.055178     -0.005275
      6.08733      2.60393     10.04652         0.064156     -0.051681     -0.004875
      3.82129      4.09868      7.45535         0.000282      0.005228     -0.059623
      5.48362      6.28773     10.06474         0.039740      0.044253      0.000590
      2.22759     -1.36978      4.30887         0.054660     -0.042659     -0.003345
      0.12624      0.28330      1.63575        -0.000029      0.010950     -0.061969
      1.37807      2.29555      4.65290         0.039509      0.046371     -0.006812
      1.75087      5.63019     10.21805        -0.054174      0.044257     -0.003508
      0.02535      8.10693      7.19583        -0.000740     -0.006781      0.004636
      2.54636     -6.53710      9.94298        -0.001898      0.000716      0.000133
      5.61899      1.50966      4.36796        -0.043158      0.069553     -0.005370
      3.81812      3.82078      1.53382        -0.003596      0.012265      0.006647
      6.04533      5.91851      4.41538        -0.002238      0.001393     -0.003981
      6.48076     -5.33953     10.15441        -0.002896     -0.013481      0.010244
      3.99511     -3.66813      7.18469         0.002820     -0.003622      0.004347
      5.20324     -1.23761     10.32016        -0.000008     -0.006108      0.003278
      4.02183     12.25930      4.23073         0.008902     -0.004429     -0.004022
      3.87854     -3.88889     10.14126        -0.001012     -0.000026      0.003602
      0.00068     -3.97447      7.01880        -0.001008     -0.000860      0.002049
      0.08111     11.90070      1.34038        -0.000248     -0.001514     -0.001503
      3.77945      0.23524      7.28807         0.000178      0.003659      0.002119
      4.05395     -0.05443      1.38975        -0.003117      0.004006     -0.005254
      7.79667      4.29584      7.33510        -0.001062     -0.000208     -0.002317
      7.81818      4.09702      1.72855         0.000917      0.003850     -0.001542
      3.98942      7.90678      7.03985         0.000265      0.000878     -0.001757
      3.86865      8.19816      1.68528        -0.000210     -0.003175     -0.000378
      7.89101      8.07833      4.35034        -0.003002     -0.003392     -0.000671
      3.88121      3.88981      4.47276        -0.010863      0.015107     -0.002524
      7.78633      0.13460     10.08078         0.000060      0.001637      0.007551
      0.03184      8.09338     10.20646         0.002621      0.002561     -0.008144
 -----------------------------------------------------------------------------------
    total drift:                                0.012961     -0.040604      0.037480
```

Its 40 atoms have −875.8718 eV, or −21.89680 eV each, and its largest force is 0.083 eV/Å. Those leftover forces are taken off the slab's, and the work that they do is added back to its energy, so that only the face moves the atoms.

The slab's point 1:

```
       N       E                     dE             d eps       ncg     rms          rms(c)
DAV:   1    -0.174809385287E+04   -0.17481E+04   -0.16150E+01  5805   0.394E+01    0.124E+01
DAV:   2    -0.174828101655E+04   -0.18716E+00   -0.60502E+00  6300   0.976E+00    0.151E+01
DAV:   3    -0.174872084420E+04   -0.43983E+00   -0.76659E-01  6780   0.703E+00    0.194E+01
DAV:   4    -0.174776959007E+04    0.95125E+00   -0.19885E+00  5895   0.199E+01    0.515E+00
DAV:   5    -0.174781387720E+04   -0.44287E-01   -0.11368E+00  6345   0.246E+00    0.251E+00
DAV:   6    -0.174780458001E+04    0.92972E-02   -0.16353E-01  6765   0.277E+00    0.271E+00
DAV:   7    -0.174776439091E+04    0.40189E-01   -0.39628E-02  6135   0.133E+00    0.106E+00
DAV:   8    -0.174775498943E+04    0.94015E-02   -0.26899E-02  6570   0.599E-01    0.813E-01
DAV:   9    -0.174774227040E+04    0.12719E-01   -0.79109E-03  6585   0.893E-01    0.402E-01
DAV:  10    -0.174773770390E+04    0.45665E-02   -0.17592E-02  6480   0.621E-01    0.268E-01
DAV:  11    -0.174773715817E+04    0.54574E-03   -0.15438E-02  6165   0.603E-01    0.224E-01
DAV:  12    -0.174773869462E+04   -0.15365E-02   -0.86616E-03  6315   0.495E-01    0.139E-01
DAV:  13    -0.174774154459E+04   -0.28500E-02   -0.30439E-03  5910   0.564E-01    0.774E-02
DAV:  14    -0.174774247728E+04   -0.93269E-03   -0.72675E-03  5505   0.141E-01    0.799E-02
DAV:  15    -0.174774274353E+04   -0.26625E-03   -0.77191E-04  5805   0.804E-02    0.682E-02
DAV:  16    -0.174774324651E+04   -0.50298E-03   -0.14112E-04  4125   0.399E-02    0.643E-02
DAV:  17    -0.174774482368E+04   -0.15772E-02   -0.39621E-04  4530   0.736E-02    0.308E-02
DAV:  18    -0.174774513346E+04   -0.30977E-03   -0.16994E-04  4560   0.420E-02    0.254E-02
DAV:  19    -0.174774539932E+04   -0.26586E-03   -0.39336E-05  3150   0.409E-02    0.201E-02
DAV:  20    -0.174774599204E+04   -0.59273E-03   -0.19125E-04  4215   0.710E-02    0.142E-02
DAV:  21    -0.174774620926E+04   -0.21722E-03   -0.21691E-04  4935   0.516E-02    0.201E-02
DAV:  22    -0.174774624246E+04   -0.33197E-04   -0.57902E-05  3435   0.275E-02    0.216E-02
DAV:  23    -0.174774628799E+04   -0.45531E-04   -0.13934E-05  2790   0.302E-02    0.200E-02
DAV:  24    -0.174774636813E+04   -0.80142E-04   -0.58734E-05  3315   0.368E-02    0.134E-02
DAV:  25    -0.174774638758E+04   -0.19450E-04   -0.40732E-05  3225   0.372E-02
   1 F= -.17477464E+04 E0= -.17477464E+04  d E =-.207274E-33  mag=    20.0000

  FREE ENERGIE OF THE ION-ELECTRON SYSTEM (eV)
  ---------------------------------------------------
  free  energy   TOTEN  =     -1747.74638758 eV

  energy  without entropy=    -1747.74638758  energy(sigma->0) =    -1747.74638758

 dipolmoment           0.000000      0.000000     -1.077669 electrons x Angstroem

 POSITION                                       TOTAL-FORCE (eV/Angst)
 -----------------------------------------------------------------------------------
      7.81238      0.04512      8.73626        -0.002896     -0.045817     -0.106426
      3.91051      4.10255     14.27388         0.010818      0.071884      0.028194
      7.87286      8.14730     20.05915        -0.022803     -0.004777      0.036562
      3.91182     12.19878     26.09705        -0.000515      0.010467     -0.125595
      6.59323     14.03333      7.79925        -0.103436     -0.112242      0.001878
      2.03936     10.30647      8.37780        -0.013851      0.009591      0.048057
      2.21612     14.65345      8.45023         0.113813     -0.068458      0.039414
      1.83285      6.35806      8.22159        -0.062184      0.097915      0.033778
      5.52084      1.49402      8.47906        -0.102403      0.124961      0.039666
      5.93276      9.78436      8.11273         0.102736     -0.076463      0.049655
      5.91808      5.88203      8.58528        -0.062001     -0.062111      0.037641
      1.25781      2.19537      8.67835         0.110773      0.149144      0.048058
      7.57215     15.69347     11.24069        -0.015494     -0.006851      0.230225
      4.24686     12.34302     11.24461        -0.006160     -0.004421      0.026642
      7.82892      8.18438     11.33290         0.009212     -0.006821      0.031663
      3.74582      4.06299     11.40703         0.006739     -0.012180     -0.069697
      2.59845      9.49105     14.06907         0.023286      0.002308     -0.063762
      6.08733      2.60393     14.17261        -0.012645      0.041129     -0.109680
      5.48362      6.28773     14.19084        -0.083944     -0.058973     -0.100073
      6.53285     10.68863     14.28051         0.026114      0.014828      0.008636
      1.30865     13.55241     14.29778         0.011178      0.009713     -0.058576
      1.75087      5.63019     14.34415         0.032756     -0.067748     -0.101863
      2.34636      1.92601     14.36506         0.005883      0.006914     -0.056466
      5.25533     14.79055     14.44625         0.006441      0.042028      0.016727
      4.00422      4.11185     16.96441         0.003072     -0.016763      0.040381
      7.77909      0.13857     17.21565         0.000989      0.004857     -0.045678
      3.80760     11.90840     17.23915         0.002180      0.002713     -0.052362
      0.11572      8.37092     17.34108         0.008815     -0.000145     -0.021617
      6.44745      5.94733     19.76924        -0.049114     -0.081857     -0.013940
      1.73803      2.32938     19.97991         0.001109     -0.008371      0.010299
      2.21706      6.71784     20.01420         0.073481     -0.065099      0.001508
      2.02286     14.37022     20.02246         0.024009     -0.006864      0.009635
      5.60847      9.59728     20.07329        -0.050840      0.066111      0.006426
      5.75071      1.90698     20.11488        -0.031802      0.018120      0.001275
      6.03481     14.00613     20.12071        -0.005059      0.021729     -0.001877
      1.36755     10.38318     20.35823         0.045582      0.053409      0.002987
      7.72397      7.93585     22.77014         0.001654      0.015670      0.205018
      3.98459      4.41950     22.89002        -0.014795     -0.040132      0.291026
      7.85687      0.16640     22.90116        -0.001473     -0.008138      0.075701
      3.81077     12.18630     23.16068         0.039064      0.003023      0.166802
      2.54637      1.52969     25.74685        -0.016585      0.008540      0.002225
      6.08867     10.70243     25.83713        -0.023200      0.007742      0.006622
      5.44763     14.40183     25.85105        -0.007943     -0.042001      0.026097
      6.47857      2.72716     25.85860         0.007603     -0.009345      0.008150
      1.27656      5.62199     25.93354         0.003588      0.019638     -0.011481
      1.72521     13.69693     25.93735         0.008744      0.001121      0.009422
      2.34257     10.01041     25.97563         0.021981      0.037800     -0.004050
      5.23207      6.81316     26.02689        -0.006211      0.015683     -0.003804
      3.96531     12.21204     28.75381         0.003873      0.002466      0.000815
      7.82730      8.27889     28.94133        -0.017069      0.004785     -0.110460
      3.86825      4.01384     28.98775         0.002720     -0.009514     -0.013862
      7.85844      0.16443     28.97721        -0.007779      0.000888     -0.057897
      4.13556     12.39856      8.29794         0.005763     -0.014395     -0.040509
      3.93063     12.13927     14.26735         0.062093     -0.028373     -0.133576
      3.95922      4.31877     19.93606         0.014101      0.022375      0.006194
      3.87780      4.17468     25.95719         0.005798     -0.001238     -0.012859
      0.15553     12.01552     11.01560         0.003601     -0.022142     -0.006684
      3.94931      8.02130     10.95477        -0.001573     -0.001907     -0.022126
      3.69107      0.22703     11.37076         0.004634     -0.008230      0.006020
      7.75045      4.34125     11.34584         0.004242      0.009259     -0.010775
      0.01850      3.96017     17.04571        -0.000169      0.012641      0.003228
      4.04343      8.03319     17.09508        -0.000010      0.007819     -0.011860
      3.80604      0.25763     17.39061         0.004713     -0.009178      0.001911
      7.80766     12.18464     17.43388        -0.001740     -0.014704     -0.009803
      7.88429      4.11315     22.72413         0.001115      0.033134     -0.034631
      3.97890     15.99440     22.74518        -0.008899     -0.001312     -0.011855
      3.76892      8.32286     22.99340         0.002569      0.000108     -0.045829
      7.78615     12.38346     23.04043        -0.010167     -0.029818     -0.051704
      7.84286     12.18023     28.58261        -0.003632     -0.018553     -0.094395
      3.93857      0.09613     28.68298        -0.017539     -0.026752     -0.094923
      3.80856      8.38327     28.78928         0.008419      0.033071     -0.062490
      7.79765      4.11261     28.84976         0.003115      0.014212     -0.052223
      0.05687      8.19374      8.46708         0.000735     -0.006659      0.050185
      7.82839      0.13780     20.05567        -0.000689     -0.012689      0.022065
      3.89807      3.87464      8.53233         0.035175      0.010475      0.020613
      7.78632      0.13460     14.20687        -0.065041     -0.051855      0.151920
      0.03184      8.09338     14.33255        -0.024021      0.079390     -0.070379
      3.87069     11.97743     20.17809        -0.016310     -0.007819      0.099081
      7.79145      8.23704     25.92310        -0.000233     -0.020403      0.002894
      7.86018      0.12277     25.97720         0.005938      0.003458     -0.009508
 -----------------------------------------------------------------------------------
    total drift:                               -0.058404      0.022421     -0.011535
```

The slab's point 2, which is its lowest:

```
       N       E                     dE             d eps       ncg     rms          rms(c)
DAV:   1    -0.173725839158E+04   -0.17373E+04   -0.59537E+02  5340   0.107E+02    0.160E+01
DAV:   2    -0.174727568895E+04   -0.10017E+02   -0.92487E+01  6345   0.222E+01    0.415E+00
DAV:   3    -0.174775819038E+04   -0.48250E+00   -0.38358E+00  6840   0.642E+00    0.299E+00
DAV:   4    -0.174779980681E+04   -0.41616E-01   -0.27193E-01  6960   0.171E+00    0.222E+00
DAV:   5    -0.174779774068E+04    0.20661E-02   -0.57246E-02  6495   0.850E-01    0.119E+00
DAV:   6    -0.174779725512E+04    0.48556E-03   -0.31214E-02  6615   0.521E-01    0.458E-01
DAV:   7    -0.174779792129E+04   -0.66617E-03   -0.75511E-03  6975   0.268E-01    0.181E-01
DAV:   8    -0.174779793250E+04   -0.11215E-04   -0.15413E-03  6300   0.121E-01    0.112E-01
DAV:   9    -0.174779783018E+04    0.10232E-03   -0.47082E-04  5910   0.938E-02    0.461E-02
DAV:  10    -0.174779773642E+04    0.93758E-04   -0.28517E-04  5955   0.676E-02    0.409E-02
DAV:  11    -0.174779776175E+04   -0.25327E-04   -0.17846E-04  4935   0.370E-02    0.459E-02
DAV:  12    -0.174779778978E+04   -0.28036E-04   -0.12514E-05  2760   0.221E-02    0.403E-02
DAV:  13    -0.174779811241E+04   -0.32263E-03   -0.15880E-04  4440   0.548E-02    0.172E-02
DAV:  14    -0.174779820713E+04   -0.94714E-04   -0.11637E-04  4200   0.306E-02    0.215E-02
DAV:  15    -0.174779825853E+04   -0.51402E-04   -0.20602E-05  2760   0.229E-02    0.186E-02
DAV:  16    -0.174779854719E+04   -0.28866E-03   -0.19781E-05  2640   0.389E-02    0.822E-03
DAV:  17    -0.174779872680E+04   -0.17962E-03   -0.13386E-04  4125   0.375E-02    0.650E-03
DAV:  18    -0.174779877860E+04   -0.51796E-04   -0.22925E-05  2820   0.267E-02    0.640E-03
DAV:  19    -0.174779887944E+04   -0.10084E-03   -0.16200E-05  2790   0.286E-02    0.437E-03
DAV:  20    -0.174779896734E+04   -0.87908E-04   -0.13377E-05  2820   0.273E-02    0.358E-03
DAV:  21    -0.174779908320E+04   -0.11585E-03   -0.36735E-05  3105   0.296E-02    0.299E-03
DAV:  22    -0.174779910926E+04   -0.26067E-04   -0.13924E-05  2925   0.313E-02    0.223E-03
DAV:  23    -0.174779915294E+04   -0.43678E-04   -0.14047E-05  2745   0.234E-02    0.179E-03
DAV:  24    -0.174779919155E+04   -0.38606E-04   -0.13398E-05  2805   0.293E-02    0.158E-03
DAV:  25    -0.174779920871E+04   -0.17160E-04   -0.12034E-05  2805   0.234E-02
   1 F= -.17477992E+04 E0= -.17477992E+04  d E =-.115878E-34  mag=    20.0000

  FREE ENERGIE OF THE ION-ELECTRON SYSTEM (eV)
  ---------------------------------------------------
  free  energy   TOTEN  =     -1747.79920871 eV

  energy  without entropy=    -1747.79920871  energy(sigma->0) =    -1747.79920871

 dipolmoment           0.000000      0.000000     -0.897153 electrons x Angstroem

 POSITION                                       TOTAL-FORCE (eV/Angst)
 -----------------------------------------------------------------------------------
      7.83361      0.00297      8.77570        -0.003084      0.010858      0.007182
      3.91051      4.10255     14.27388         0.011759      0.064085      0.047478
      7.87286      8.14730     20.05915        -0.022202     -0.009379      0.018878
      3.89088     12.20746     26.02335         0.038012      0.013461      0.075759
      6.59629     13.98230      7.85891        -0.020730     -0.026666     -0.014916
      2.01940     10.32465      8.46364         0.013728     -0.015085     -0.005773
      2.24780     14.65351      8.48678         0.054144     -0.053057     -0.007436
      1.85397      6.40729      8.26575         0.006463     -0.026737     -0.003601
      5.53874      1.48246      8.56891        -0.050104      0.062131     -0.000538
      5.95194      9.75580      8.22384        -0.024179     -0.001174     -0.010790
      5.90920      5.84421      8.66038         0.003993     -0.013205      0.000672
      1.28513      2.18116      8.83924         0.024997      0.026208     -0.004626
      7.55398     15.61729     11.29344        -0.003618      0.019092      0.025653
      4.24128     12.34183     11.26158         0.005403     -0.004637      0.005829
      7.84018      8.16216     11.37638         0.011118      0.001531     -0.000166
      3.74684      4.04462     11.42768         0.010233      0.013248     -0.056304
      2.59845      9.49105     14.06907         0.022738      0.010609     -0.056409
      6.08733      2.60393     14.17261        -0.017175      0.035564     -0.096541
      5.48362      6.28773     14.19084        -0.087915     -0.059300     -0.096451
      6.53285     10.68863     14.28051         0.017398      0.012541      0.018284
      1.30865     13.55241     14.29778         0.023686      0.002922     -0.039837
      1.75087      5.63019     14.34415         0.043206     -0.059392     -0.088453
      2.34636      1.92601     14.36506         0.000719      0.015232     -0.043138
      5.25533     14.79055     14.44625         0.003011      0.029738      0.048488
      4.00422      4.11185     16.96441         0.002205     -0.013974      0.029970
      7.77909      0.13857     17.21565        -0.000472      0.003527     -0.018904
      3.80760     11.90840     17.23915         0.002208      0.001421     -0.034326
      0.11572      8.37092     17.34108         0.007991      0.004018      0.006527
      6.44745      5.94733     19.76924        -0.049270     -0.076131     -0.016074
      1.73803      2.32938     19.97991         0.003680     -0.004949      0.005118
      2.21706      6.71784     20.01420         0.070625     -0.060274      0.000419
      2.02286     14.37022     20.02246         0.033854     -0.019806      0.009480
      5.60847      9.59728     20.07329        -0.053472      0.070780      0.007689
      5.75071      1.90698     20.11488        -0.038220      0.022496     -0.003009
      6.03481     14.00613     20.12071        -0.015921      0.008524     -0.001640
      1.36755     10.38318     20.35823         0.047108      0.056783      0.006040
      7.72397      7.93585     22.77014        -0.005492      0.015484      0.108033
      3.98459      4.41950     22.89002        -0.009609     -0.032581      0.223148
      7.85687      0.16640     22.90116        -0.006821     -0.015361      0.023232
      3.81077     12.18630     23.16068         0.025628      0.021878      0.177213
      2.51795      1.56109     25.70047         0.000198     -0.005728     -0.008225
      6.07433     10.70107     25.81826        -0.040750      0.021534      0.004281
      5.45449     14.41372     25.83849        -0.047698     -0.095652      0.002007
      6.48256      2.74635     25.81539        -0.016699     -0.015949     -0.004043
      1.29414      5.64214     25.88009         0.007934      0.000921     -0.003230
      1.70943     13.71964     25.93816         0.057059     -0.021755      0.003535
      2.31800     10.02411     25.94925         0.044287      0.061347     -0.002242
      5.21713      6.82662     25.99286         0.002544     -0.026464     -0.004081
      3.96035     12.22049     28.75890        -0.004692     -0.012877     -0.188249
      7.80653      8.25775     28.85699        -0.005516      0.002101     -0.004587
      3.87688      3.98342     28.95236        -0.010465      0.007494     -0.026918
      7.83851      0.19627     28.95903         0.003544     -0.000393     -0.074167
      4.12903     12.36980      8.31544         0.009764     -0.005138      0.019070
      3.93063     12.13927     14.26735         0.053618     -0.024941     -0.099999
      3.95922      4.31877     19.93606         0.012746      0.017419      0.019808
      3.88324      4.17985     25.93612        -0.002643      0.001533      0.005672
      0.14306     11.97642     11.06398        -0.004249     -0.009945      0.019119
      3.94626      8.00366     10.98808        -0.000794      0.002448      0.013781
      3.68745      0.19871     11.41509         0.000279      0.001713      0.020991
      7.75800      4.35113     11.39728        -0.005233      0.004887      0.015729
      0.01850      3.96017     17.04571        -0.001015      0.011034      0.010016
      4.04343      8.03319     17.09508        -0.000975      0.007992     -0.006524
      3.80604      0.25763     17.39061         0.003537     -0.007758      0.005699
      7.80766     12.18464     17.43388        -0.001929     -0.012070     -0.008363
      7.88429      4.11315     22.72413         0.009808      0.028788     -0.054780
      3.97890     15.99440     22.74518        -0.008544      0.010676     -0.016404
      3.76892      8.32286     22.99340        -0.008210     -0.003626     -0.057845
      7.78615     12.38346     23.04043        -0.009875     -0.019486     -0.045660
      7.82893     12.15447     28.55546        -0.003038      0.002084     -0.070206
      3.89771      0.10938     28.61856        -0.008703     -0.046754     -0.038788
      3.81604      8.40423     28.74323         0.000647      0.058386     -0.044635
      7.80104      4.14337     28.77842        -0.000817      0.002914     -0.009308
      0.05450      8.17476      8.52525         0.010790     -0.010080      0.032103
      7.82839      0.13780     20.05567        -0.002720     -0.000215      0.039483
      3.91011      3.83910      8.56797        -0.007565      0.013983      0.017620
      7.78632      0.13460     14.20687        -0.058048     -0.046689      0.207766
      0.03184      8.09338     14.33255        -0.023203      0.070943      0.020571
      3.87069     11.97743     20.17809        -0.016269     -0.001468      0.048977
      7.78080      8.23355     25.87003        -0.002423      0.002878      0.016829
      7.84688      0.14045     25.97366        -0.000306      0.005491     -0.000961
 -----------------------------------------------------------------------------------
    total drift:                                0.013594     -0.050909      0.086607

 magnetization (x)

# of ion       s       p       d       f       tot
--------------------------------------------------
    1        0.026   0.022   4.368   0.000   4.415
    2        0.024   0.019   4.386   0.000   4.429
    3        0.023   0.019   4.383   0.000   4.425
    4        0.024   0.019   4.393   0.000   4.436
    5        0.003   0.010   0.002   0.000   0.016
    6        0.000   0.000   0.000   0.000   0.000
    7        0.004   0.016   0.002   0.000   0.022
    8        0.000   0.001   0.000   0.000   0.001
    9        0.004   0.007   0.002   0.000   0.013
   10        0.000   0.001   0.000   0.000   0.001
   11        0.000   0.001   0.000   0.000   0.002
   12        0.003   0.012   0.003   0.000   0.017
   13        0.004   0.018   0.003   0.000   0.025
   14        0.000   0.000   0.000   0.000   0.000
   15        0.000   0.002   0.000   0.000   0.002
   16        0.003   0.004   0.002   0.000   0.009
   17        0.000   0.001   0.000   0.000   0.002
   18        0.003   0.010   0.002   0.000   0.016
   19        0.003   0.011   0.002   0.000   0.016
   20        0.000   0.002   0.000   0.000   0.002
   21        0.000   0.002   0.000   0.000   0.002
   22        0.003   0.011   0.002   0.000   0.016
   23        0.003   0.011   0.002   0.000   0.016
   24        0.000   0.002   0.000   0.000   0.002
   25        0.004   0.016   0.002   0.000   0.021
   26        0.000   0.002   0.000   0.000   0.002
   27        0.000   0.002   0.000   0.000   0.002
   28        0.003   0.011   0.002   0.000   0.016
   29        0.003   0.013   0.002   0.000   0.019
   30        0.000   0.000   0.000   0.000   0.000
   31        0.003   0.014   0.002   0.000   0.020
   32        0.000   0.001   0.000   0.000   0.002
   33        0.004   0.008   0.002   0.000   0.014
   34        0.000   0.001   0.000   0.000   0.001
   35        0.000   0.001   0.000   0.000   0.001
   36        0.003   0.010   0.002   0.000   0.015
   37        0.003   0.012   0.002   0.000   0.017
   38        0.000   0.000   0.000   0.000   0.001
   39        0.000   0.001   0.000   0.000   0.001
   40        0.003   0.009   0.001   0.000   0.012
   41        0.000   0.001   0.000   0.000   0.002
   42        0.003   0.010   0.002   0.000   0.016
   43        0.003   0.010   0.002   0.000   0.015
   44        0.000   0.001   0.000   0.000   0.002
   45        0.000   0.001   0.000   0.000   0.002
   46        0.003   0.010   0.002   0.000   0.015
   47        0.003   0.011   0.002   0.000   0.016
   48        0.000   0.002   0.000   0.000   0.002
   49        0.003   0.017   0.001   0.000   0.020
   50        0.000   0.002   0.000   0.000   0.002
   51        0.000   0.000   0.000   0.000   0.000
   52        0.000   0.001   0.000   0.000   0.001
   53        0.003   0.000   0.005   0.000   0.008
   54        0.000   0.000   0.001   0.000   0.001
   55        0.004   0.001   0.006   0.000   0.012
   56        0.000   0.000   0.001   0.000   0.001
   57        0.000   0.000   0.000   0.000   0.000
   58        0.000   0.000   0.000   0.000   0.000
   59        0.000   0.000   0.000   0.000   0.000
   60        0.000   0.000   0.000   0.000   0.001
   61        0.000   0.000   0.000   0.000   0.001
   62        0.000   0.000   0.000   0.000   0.001
   63        0.000   0.000   0.000   0.000   0.000
   64        0.000   0.000   0.000   0.000   0.000
   65        0.000   0.000   0.000   0.000   0.000
   66        0.000   0.000   0.000   0.000   0.000
   67        0.000   0.000   0.000   0.000   0.001
   68        0.000   0.000   0.000   0.000   0.001
   69        0.000   0.000   0.000   0.000   0.000
   70        0.000   0.000   0.000   0.000   0.000
   71        0.000   0.000   0.000   0.000   0.000
   72        0.000   0.000   0.000   0.000   0.000
   73        0.001   0.000   0.000   0.000   0.002
   74        0.002   0.001  -0.000   0.000   0.003
   75       -0.002   0.019   0.000   0.000   0.018
   76        0.001   0.012   0.001   0.000   0.014
   77        0.001   0.011   0.001   0.000   0.013
   78       -0.000   0.014   0.000   0.000   0.014
   79        0.001   0.011   0.001   0.000   0.013
   80        0.001   0.008   0.000   0.000   0.009
--------------------------------------------------
tot          0.192   0.447  17.594   0.002  18.236
```

The whole job in r²SCAN+rVV10+U, with the crystal's run, took 161 minutes on a machine with 60 CPU cores. For each point the relaxation's driver returned the following. Its force is the largest on a free atom, after the crystal's are taken off.

| Point | Energy (eV) | Work added back (eV) | Largest force (eV/Å) | Surface energy (J/m²) | Expected further fall (J/m²) | Electronic cycles |
| --- | --- | --- | --- | --- | --- | --- |
| 1 | −1747.7464 | −0.0026 | 0.183 | 0.2529 | 0.0032 | 25 |
| 2 | −1747.7992 | −0.0045 | 0.235 | 0.2495 | 0.0009 | 25 |

At the lowest point, γ = (E_slab + W − N e_crystal)/2A = (−1747.7992 + (−0.0045) − 80 × (−21.89680))/(2 × 126.53) = 0.01557 eV/Å², or 0.249 J/m². PET-OMat gave 0.199. The largest force on a held atom is 0.23 eV/Å. The relaxation ends here, since a further step is expected to gain under 0.004 J/m².

To test the thickness, the same cut is relaxed in PET-OMat with more repeats and a deeper skin of free atoms, in the cut's own symmetry. It returned:

| Atoms | Thickness (Å) | Energy (eV) | Crystal's energy per atom (eV) | γ (J/m²) |
| --- | --- | --- | --- | --- |
| 80 | 20.82 | −285.2940 | −3.605532 | 0.1993 |
| 120 | 32.40 | −429.5869 | −3.605532 | 0.1948 |

Once relaxed it has Br and Cs outermost on top and Br and Sr below. The atom that moved most is Br 13, by 0.36 Å. The atoms are numbered in the order of VASP's output. In the table x and y lie in the face and z is the height above the slab's middle, all in Å. The move is from the atom's place in the crystal, and a positive outward move is away from the middle. Neighbours are counted out to the bonds' cutoffs.

| Atom | x | y | z | Move | Outward | Neighbours in the crystal, as cut and relaxed |
| --- | --- | --- | --- | --- | --- | --- |
| Mn 1 | 7.834 | 0.003 | −9.826 | 0.305 | −0.296 | 6, 5, 5 |
| Mn 2 | 3.911 | 4.103 | −4.328 | held |  | 6, 6, 6 |
| Mn 3 | 7.873 | 8.147 | 1.458 | held |  | 6, 6, 6 |
| Mn 4 | 3.891 | 12.207 | 7.422 | 0.171 | +0.170 | 6, 6, 6 |
| Br 5 | 6.596 | 13.982 | −10.743 | 0.355 | +0.331 | 6, 4, 3 |
| Br 6 | 2.019 | 10.325 | −10.138 | 0.234 | −0.063 | 6, 4, 4 |
| Br 7 | 2.248 | 14.654 | −10.115 | 0.061 | −0.052 | 6, 4, 4 |
| Br 8 | 1.854 | 6.407 | −10.336 | 0.281 | +0.177 | 6, 4, 4 |
| Br 9 | 5.539 | 1.482 | −10.033 | 0.113 | −0.075 | 6, 4, 4 |
| Br 10 | 5.952 | 9.756 | −10.378 | 0.353 | +0.312 | 6, 4, 4 |
| Br 11 | 5.909 | 5.844 | −9.941 | 0.195 | −0.119 | 6, 4, 4 |
| Br 12 | 1.285 | 2.181 | −9.762 | 0.159 | −0.060 | 6, 4, 4 |
| Br 13 | 7.554 | 15.617 | −7.308 | 0.363 | −0.103 | 6, 6, 6 |
| Br 14 | 4.241 | 12.342 | −7.340 | 0.201 | +0.049 | 6, 6, 6 |
| Br 15 | 7.840 | 8.162 | −7.225 | 0.111 | −0.054 | 6, 6, 6 |
| Br 16 | 3.747 | 4.045 | −7.174 | 0.179 | +0.154 | 6, 6, 6 |
| Br 17 | 2.598 | 9.491 | −4.532 | held |  | 5, 5, 5 |
| Br 18 | 6.087 | 2.604 | −4.429 | held |  | 6, 6, 6 |
| Br 19 | 5.484 | 6.288 | −4.411 | held |  | 6, 6, 6 |
| Br 20 | 6.533 | 10.689 | −4.321 | held |  | 6, 6, 5 |
| Br 21 | 1.309 | 13.552 | −4.304 | held |  | 6, 6, 6 |
| Br 22 | 1.751 | 5.630 | −4.257 | held |  | 6, 6, 6 |
| Br 23 | 2.346 | 1.926 | −4.236 | held |  | 6, 6, 6 |
| Br 24 | 5.255 | 14.791 | −4.155 | held |  | 5, 5, 5 |
| Br 25 | 4.004 | 4.112 | −1.637 | held |  | 6, 6, 6 |
| Br 26 | 7.779 | 0.139 | −1.386 | held |  | 6, 6, 6 |
| Br 27 | 3.808 | 11.908 | −1.362 | held |  | 6, 6, 6 |
| Br 28 | 0.116 | 8.371 | −1.260 | held |  | 6, 6, 6 |
| Br 29 | 6.447 | 5.947 | 1.168 | held |  | 6, 6, 6 |
| Br 30 | 1.738 | 2.329 | 1.378 | held |  | 6, 6, 6 |
| Br 31 | 2.217 | 6.718 | 1.413 | held |  | 6, 6, 6 |
| Br 32 | 2.023 | 14.370 | 1.421 | held |  | 6, 6, 6 |
| Br 33 | 5.608 | 9.597 | 1.472 | held |  | 6, 6, 6 |
| Br 34 | 5.751 | 1.907 | 1.513 | held |  | 6, 6, 6 |
| Br 35 | 6.035 | 14.006 | 1.519 | held |  | 6, 6, 6 |
| Br 36 | 1.368 | 10.383 | 1.757 | held |  | 6, 6, 6 |
| Br 37 | 7.724 | 7.936 | 4.169 | held |  | 6, 6, 6 |
| Br 38 | 3.985 | 4.420 | 4.288 | held |  | 6, 6, 6 |
| Br 39 | 7.857 | 0.166 | 4.300 | held |  | 6, 6, 6 |
| Br 40 | 3.811 | 12.186 | 4.559 | held |  | 6, 6, 6 |
| Br 41 | 2.518 | 1.561 | 7.099 | 0.056 | +0.052 | 5, 5, 6 |
| Br 42 | 6.074 | 10.701 | 7.217 | 0.067 | +0.066 | 6, 6, 6 |
| Br 43 | 5.454 | 14.414 | 7.237 | 0.081 | +0.068 | 6, 6, 6 |
| Br 44 | 6.483 | 2.746 | 7.214 | 0.046 | −0.044 | 6, 6, 6 |
| Br 45 | 1.294 | 5.642 | 7.279 | 0.057 | +0.003 | 6, 6, 6 |
| Br 46 | 1.709 | 13.720 | 7.337 | 0.034 | +0.015 | 6, 6, 6 |
| Br 47 | 2.318 | 10.024 | 7.348 | 0.021 | +0.005 | 6, 6, 6 |
| Br 48 | 5.217 | 6.827 | 7.391 | 0.047 | −0.033 | 5, 5, 5 |
| Br 49 | 3.960 | 12.220 | 10.157 | 0.219 | +0.215 | 6, 5, 5 |
| Br 50 | 7.807 | 8.258 | 10.255 | 0.079 | +0.062 | 6, 5, 5 |
| Br 51 | 3.877 | 3.983 | 10.351 | 0.189 | +0.134 | 6, 5, 5 |
| Br 52 | −0.056 | 0.196 | 10.357 | 0.261 | +0.039 | 6, 5, 5 |
| Sr 53 | 4.129 | 12.370 | −10.286 | 0.159 | +0.041 | 6, 5, 5 |
| Sr 54 | 3.931 | 12.139 | −4.334 | held |  | 6, 6, 6 |
| Sr 55 | 3.959 | 4.319 | 1.335 | held |  | 6, 6, 6 |
| Sr 56 | 3.883 | 4.180 | 7.335 | 0.093 | +0.090 | 6, 6, 6 |
| Cs 57 | 0.143 | 11.976 | −7.538 | 0.144 | +0.081 | 11, 11, 11 |
| Cs 58 | 3.946 | 8.004 | −7.613 | 0.207 | +0.178 | 12, 12, 11 |
| Cs 59 | 3.687 | 0.199 | −7.186 | 0.099 | −0.001 | 12, 12, 11 |
| Cs 60 | 7.758 | 4.351 | −7.204 | 0.093 | +0.064 | 12, 12, 12 |
| Cs 61 | 0.018 | 3.960 | −1.556 | held |  | 12, 12, 12 |
| Cs 62 | 4.043 | 8.033 | −1.506 | held |  | 12, 12, 12 |
| Cs 63 | 3.806 | 0.258 | −1.211 | held |  | 12, 12, 12 |
| Cs 64 | 7.808 | 12.185 | −1.168 | held |  | 11, 11, 11 |
| Cs 65 | 7.884 | 4.113 | 4.123 | held |  | 11, 11, 11 |
| Cs 66 | 3.979 | 15.994 | 4.144 | held |  | 12, 12, 12 |
| Cs 67 | 3.769 | 8.323 | 4.392 | held |  | 12, 12, 12 |
| Cs 68 | 7.786 | 12.383 | 4.439 | held |  | 12, 12, 12 |
| Cs 69 | 7.829 | 12.154 | 9.954 | 0.147 | −0.069 | 12, 8, 8 |
| Cs 70 | 3.898 | 0.109 | 10.017 | 0.101 | −0.056 | 12, 8, 8 |
| Cs 71 | 3.816 | 8.404 | 10.142 | 0.235 | −0.227 | 12, 8, 8 |
| Cs 72 | 7.801 | 4.143 | 10.177 | 0.261 | −0.235 | 11, 7, 8 |
| Hg 73 | 7.949 | 8.175 | −10.076 | 0.122 | −0.049 | 6, 5, 5 |
| Hg 74 | 7.828 | 0.138 | 1.454 | held |  | 6, 6, 6 |
| Pb 75 | 3.910 | 3.839 | −10.034 | 0.066 | +0.031 | 6, 5, 5 |
| Pb 76 | 7.786 | 0.135 | −4.395 | held |  | 6, 6, 6 |
| Pb 77 | 0.032 | 8.093 | −4.269 | held |  | 6, 6, 6 |
| Pb 78 | 3.871 | 11.977 | 1.577 | held |  | 6, 6, 6 |
| Pb 79 | 7.781 | 8.234 | 7.268 | 0.085 | +0.084 | 6, 6, 6 |
| Pb 80 | 7.847 | 0.140 | 7.372 | 0.065 | +0.062 | 6, 6, 6 |

These are the cut slab's bonds that have an atom within 2 Å of the outermost ones, with the same pairs of atoms after relaxing.

| Bond | Count | Mean and range as cut (Å) | Relaxed (Å) |
| --- | --- | --- | --- |
| Hg–Br | 5 | 2.794 (2.72 to 2.85) | 2.793 (2.54 to 3.10) |
| Mn–Br | 6 | 2.674 (2.64 to 2.72) | 2.643 (2.56 to 2.74) |
| Pb–Br | 7 | 2.991 (2.95 to 3.03) | 2.995 (2.83 to 3.30) |
| Sr–Br | 6 | 2.979 (2.96 to 3.01) | 3.008 (2.94 to 3.19) |
| Cs–Br | 47 | 4.017 (3.59 to 4.85) | 3.978 (3.47 to 5.08) |

Over the orderings F2-1, F2-6 and F2-60, which stand for 97% of the weight at 300 K, the lowest face in DFT averages 0.26 J/m², with a spread of 0.01. The weighted mean is (0.645 × 0.263 + 0.179 × 0.253 + 0.146 × 0.249)/0.970 = 0.259 J/m².

### Result

The one face calculated in r²SCAN+rVV10+U, (011), has 0.26 ± 0.01 J/m², with Br and Cs outermost on top and Br, Hg and Pb below. Its cut breaks 2 Mn–Br bonds, 16 Cs–Br bonds, 1 Pb–Br bond and 1 Hg–Br bond in each surface cell. Making two such faces takes 2γ = 0.53 J/m², or 33 meV/Å². PET-OMat gives 0.19 for it. The error bars cover further relaxation, the thickness and the mesh. They don't cover any difference between the slab's and the crystal's filling of the orbitals or the functional's own error. In PET-OMat the 12 faces run from 0.19 to 0.28 J/m².

By PET-OMat's energies the equilibrium crystal has the most area on (011) (27% of its area), (0 1 −1) (15%) and (1 −1 1) (12%), with a mean of 0.21 J/m².

### Limits

The faces are clean, in vacuum and at 0 K, and have the crystal's own composition. A rearrangement that one shake missed, a reconstruction in a larger cell, another termination or adsorbed molecules could lower them. The two sides of (011) differ, so its energy is their mean. In PET-OMat an atom moves over 2 Å on (012) and (021), which may be a reaction. DFT didn't check that, and the ranking depends on it. Spin–orbit coupling is left out, though it is strong in Hg and Pb.

The orderings also differ in spin order: the spins start opposed in F2-1, and parallel in F2-6 and F2-60. Their differences, and any mean or spread, include that effect.

Further known sources of error: a numerical error that none of the above covers.

## Band edges against the vacuum of Cs₈Sr₂Mn₂HgPb₃Br₂₄, polymorph F2

### Set-up

The slabs are cut from F2-1, the ordering of polymorph F2 that stands for the most weight at 300 K, 65%. Some spins start up and the others down, as in the lowest order that fits the crystal's cell. No other order or filling of the orbitals was tried in the slabs. U is 1.7 eV on Mn, as calculated for this crystal. The crystal's cell and atoms were relaxed without U, and are kept. The slabs are those of the surface energies, with the same indices.

A crystal's levels have no zero of their own, so a slab ties them to the vacuum. A thin slab's own levels are moved by its faces and by confinement, so the crystal's edges are carried into it instead, by the potential at the cores of the atoms in its middle. The ionisation energy runs from the valence top to the vacuum, and the electron affinity from the conduction bottom. Both depend on the face, through its dipole.

### The crystal

In r²SCAN+rVV10+U on a 3×2×2 mesh, VASP printed the potential at each atom's core, and the levels at the k-points of the two edges:

```
 average (electrostatic) potential at core
       1 -97.9097       2 -97.9097       3 -68.5029       4 -69.1561       5 -68.5091
       6 -68.3249       7 -68.8371       8 -68.3281       9 -68.5029      10 -68.4047
      11 -68.6476      12 -68.3258      13 -68.4047      14 -68.3281      15 -68.6517
      16 -68.8371      17 -68.6476      18 -68.3258      19 -69.1561      20 -68.3272
      21 -68.6517      22 -68.4072      23 -68.5091      24 -68.3249      25 -68.4072
      26 -68.3272      27 -64.0532      28 -64.0559      29 -76.6137      30 -76.6145
      31 -76.6536      32 -76.6536      33 -76.6145      34 -76.6137      35 -76.5702
      36 -76.5702      37 -99.6467      38 -60.1272      39 -60.3766      40 -60.1272

 spin component 1
 k-point     2 :       0.3333    0.0000    0.0000
  band No.  band energies     occupation 
    177      -0.1625      1.00000
    178      -0.0151      1.00000
    179       0.3883      1.00000
    180       2.5233      0.00000
    181       3.7719      0.00000
    182       4.0362      0.00000

 spin component 1
 k-point     3 :       0.0000    0.5000    0.0000
  band No.  band energies     occupation 
    177       0.0188      1.00000
    178       0.0217      1.00000
    179       0.1399      1.00000
    180       2.2032      0.00000
    181       3.8903      0.00000
    182       4.2491      0.00000
```

The highest filled level is 0.388 eV and the lowest empty one 2.203, on the crystal's own zero. The gap on this mesh is 1.815 eV.

### The (011) face

The slab has 80 atoms in 2 repeats of the crystal, and as cut is 20.4 Å thick. No thicker one was run in DFT.

This is VASP's electrostatic energy of an electron, averaged over planes, on the slab's own zero. Each pair is a height above the slab's middle in Å and the energy in eV.

```
−17.91 4.674; −17.41 4.674; −16.91 4.674; −16.41 4.674; −15.91 4.674; −15.41 4.674; −14.91 4.674; −14.41 4.674; −13.91 4.673; −13.41 4.669; −12.91 4.650; −12.41 4.553; −11.91 4.076; −11.41 1.754; −10.91 −4.809; −10.41 −8.320; −9.91 −5.000; −9.41 0.702; −8.91 1.859; −8.41 −0.522; −7.91 −5.490; −7.41 −5.939; −6.91 −1.594; −6.41 2.339; −5.91 2.861; −5.41 0.912; −4.91 −6.345; −4.41 −9.132; −3.91 −4.669; −3.41 1.653; −2.91 2.868; −2.41 1.654; −1.91 −3.361; −1.41 −6.610; −0.91 −4.084; −0.41 0.956; 0.09 1.887; 0.59 −2.530; 1.09 −9.150; 1.59 −7.930; 2.09 −0.221; 2.59 2.020; 3.09 −0.279; 3.59 −5.526; 4.09 −6.224; 4.59 −1.621; 5.09 2.260; 5.59 2.680; 6.09 0.332; 6.59 −7.188; 7.09 −9.384; 7.59 −4.316; 8.09 1.093; 8.59 1.964; 9.09 −0.034; 9.59 −5.223; 10.09 −6.867; 10.59 −3.044; 11.09 1.553; 11.59 2.661; 12.09 2.898; 12.59 2.950; 13.09 2.961; 13.59 2.964; 14.09 2.964; 14.59 2.964; 15.09 2.964; 15.59 2.964; 16.09 2.964; 16.59 2.963; 17.09 2.963; 17.59 2.963; 18.09 2.963
```

The vacuum level, read 1.5 Å from the cell's edge, is 4.674 eV below the slab and 2.963 above it. It changes by 0.001 eV over the next 0.7 Å inward.

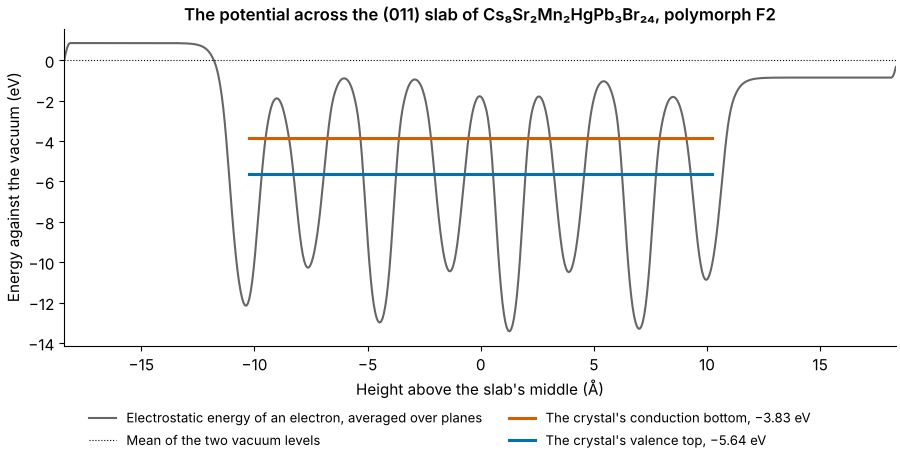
The potential across the (011) slab in r²SCAN+rVV10+U, with the crystal's band edges placed on it. The step at the cell's edge is the dipole correction.

VASP printed the potential at each atom's core, and the levels at the k-points of the slab's highest filled one and its lowest empty one:

```
 average (electrostatic) potential at core
       1-100.1901       2-100.1766       3-100.1514       4-100.1516       5 -70.9272
       6 -71.0026       7 -70.8538       8 -70.3111       9 -70.3135      10 -70.8272
      11 -71.0082      12 -70.9195      13 -70.4415      14 -70.9995      15 -70.9800
      16 -71.2528      17 -70.3876      18 -70.3732      19 -70.3798      20 -70.6580
      21 -70.3594      22 -70.6460      23 -70.6703      24 -70.6623      25 -70.8037
      26 -70.6151      27 -70.6195      28 -71.5056      29 -70.8278      30 -70.7728
      31 -70.8246      32 -70.7784      33 -70.7778      34 -70.8249      35 -70.7725
      36 -70.8289      37 -71.3219      38 -70.6755      39 -70.6680      40 -70.8232
      41 -70.9045      42 -70.9041      43 -70.9062      44 -70.8630      45 -70.9071
      46 -70.8607      47 -70.8690      48 -70.8690      49 -70.9221      50 -70.4275
      51 -70.4353      52 -70.6398      53 -66.2841      54 -66.3013      55 -66.4521
      56 -66.4434      57 -78.7707      58 -78.9119      59 -78.9023      60 -78.8572
      61 -78.7790      62 -78.8222      63 -78.8222      64 -78.8624      65 -78.8828
      66 -78.9116      67 -78.9016      68 -78.9241      69 -79.5924      70 -79.6013
      71 -79.6286      72 -79.6369      73-101.8236      74-101.9444      75 -63.0115
      76 -61.9668      77 -62.6434      78 -62.4634      79 -62.5612      80 -62.4226

 spin component 2
 k-point     2 :       0.3333    0.0000    0.0000
  band No.  band energies     occupation 
    356      -2.1822      1.00000
    357      -2.0955      1.00000
    358      -1.8362      1.00000
    359       0.0988      0.00000
    360       1.2190      0.00000
    361       1.2714      0.00000

 spin component 1
 k-point     1 :       0.0000    0.0000    0.0000
  band No.  band energies     occupation 
    356      -2.2027      1.00000
    357      -2.1870      1.00000
    358      -1.8576      1.00000
    359      -0.0585      0.00000
    360       1.0493      0.00000
    361       1.2401      0.00000
```

The potential at each atom's core, in eV, is compared with that at the same site of the crystal. The atoms marked as inner give the shift between the two zeros, and the others show how far the face's influence reaches.

| Atom | Height (Å) | In the slab | In the crystal | Shift | Inner |
| --- | --- | --- | --- | --- | --- |
| Br 6 | −10.74 | −71.003 | −68.503 | −2.500 |  |
| Br 11 | −10.73 | −71.008 | −68.503 | −2.505 |  |
| Hg 73 | −10.56 | −101.824 | −99.647 | −2.177 |  |
| Br 7 | −10.51 | −70.854 | −68.648 | −2.206 |  |
| Br 8 | −10.47 | −70.311 | −68.509 | −1.802 |  |
| Br 10 | −10.44 | −70.827 | −68.648 | −2.180 |  |
| Br 9 | −10.42 | −70.314 | −68.509 | −1.804 |  |
| Br 5 | −10.41 | −70.927 | −68.652 | −2.275 |  |
| Pb 75 | −10.32 | −63.011 | −60.377 | −2.635 |  |
| Br 12 | −10.16 | −70.919 | −68.652 | −2.268 |  |
| Mn 1 | −10.01 | −100.190 | −97.910 | −2.280 |  |
| Mn 2 | −9.98 | −100.177 | −97.910 | −2.267 |  |
| Cs 57 | −7.95 | −78.771 | −76.570 | −2.201 |  |
| Cs 58 | −7.77 | −78.912 | −76.615 | −2.297 |  |
| Cs 59 | −7.72 | −78.902 | −76.614 | −2.289 |  |
| Br 13 | −7.56 | −70.442 | −69.156 | −1.285 |  |
| Br 16 | −7.48 | −71.253 | −68.837 | −2.416 |  |
| Br 14 | −7.47 | −70.999 | −68.407 | −2.592 |  |
| Br 15 | −7.46 | −70.980 | −68.405 | −2.575 |  |
| Cs 60 | −7.39 | −78.857 | −76.654 | −2.204 |  |
| Pb 76 | −4.56 | −61.967 | −60.127 | −1.840 | yes |
| Br 17 | −4.55 | −70.388 | −68.327 | −2.060 | yes |
| Br 18 | −4.52 | −70.373 | −68.328 | −2.045 | yes |
| Br 19 | −4.48 | −70.380 | −68.325 | −2.055 | yes |
| Br 20 | −4.47 | −70.658 | −68.326 | −2.332 | yes |
| Sr 53 | −4.47 | −66.284 | −64.053 | −2.231 | yes |
| Sr 54 | −4.47 | −66.301 | −64.056 | −2.245 | yes |
| Br 21 | −4.46 | −70.359 | −68.326 | −2.034 | yes |
| Br 22 | −4.45 | −70.646 | −68.325 | −2.321 | yes |
| Br 23 | −4.41 | −70.670 | −68.328 | −2.342 | yes |
| Br 24 | −4.38 | −70.662 | −68.327 | −2.335 | yes |
| Pb 77 | −4.37 | −62.643 | −60.127 | −2.516 | yes |
| Br 25 | −1.67 | −70.804 | −68.837 | −1.967 | yes |
| Br 26 | −1.42 | −70.615 | −68.405 | −2.210 | yes |
| Br 27 | −1.42 | −70.620 | −68.407 | −2.212 | yes |
| Cs 61 | −1.38 | −78.779 | −76.654 | −2.125 | yes |
| Br 28 | −1.33 | −71.506 | −69.156 | −2.350 | yes |
| Cs 62 | −1.31 | −78.822 | −76.614 | −2.209 | yes |
| Cs 63 | −1.30 | −78.822 | −76.615 | −2.208 | yes |
| Cs 64 | −1.24 | −78.862 | −76.570 | −2.292 | yes |
| Br 29 | 1.24 | −70.828 | −68.652 | −2.176 | yes |
| Br 30 | 1.24 | −70.773 | −68.503 | −2.270 | yes |
| Br 31 | 1.25 | −70.825 | −68.648 | −2.177 | yes |
| Br 32 | 1.25 | −70.778 | −68.509 | −2.269 | yes |
| Mn 3 | 1.26 | −100.151 | −97.910 | −2.242 | yes |
| Pb 78 | 1.26 | −62.463 | −60.377 | −2.087 | yes |
| Hg 74 | 1.26 | −101.944 | −99.647 | −2.298 | yes |
| Mn 4 | 1.26 | −100.152 | −97.910 | −2.242 | yes |
| Br 33 | 1.27 | −70.778 | −68.509 | −2.269 | yes |
| Br 34 | 1.28 | −70.825 | −68.648 | −2.177 | yes |
| Br 35 | 1.28 | −70.772 | −68.503 | −2.270 | yes |
| Br 36 | 1.29 | −70.829 | −68.652 | −2.177 | yes |
| Cs 65 | 3.76 | −78.883 | −76.570 | −2.313 | yes |
| Cs 66 | 3.83 | −78.912 | −76.615 | −2.297 | yes |
| Cs 67 | 3.83 | −78.902 | −76.614 | −2.288 | yes |
| Br 37 | 3.86 | −71.322 | −69.156 | −2.166 | yes |
| Cs 68 | 3.90 | −78.924 | −76.654 | −2.270 | yes |
| Br 38 | 3.95 | −70.675 | −68.407 | −2.268 | yes |
| Br 39 | 3.95 | −70.668 | −68.405 | −2.263 | yes |
| Br 40 | 4.20 | −70.823 | −68.837 | −1.986 | yes |
| Br 41 | 6.86 | −70.904 | −68.327 | −2.577 |  |
| Br 42 | 6.88 | −70.904 | −68.328 | −2.576 |  |
| Br 43 | 6.93 | −70.906 | −68.325 | −2.581 |  |
| Br 45 | 6.97 | −70.907 | −68.326 | −2.581 |  |
| Br 44 | 6.97 | −70.863 | −68.326 | −2.537 |  |
| Br 46 | 6.98 | −70.861 | −68.325 | −2.536 |  |
| Sr 56 | 7.02 | −66.443 | −64.056 | −2.388 |  |
| Sr 55 | 7.03 | −66.452 | −64.053 | −2.399 |  |
| Br 47 | 7.04 | −70.869 | −68.328 | −2.541 |  |
| Br 48 | 7.05 | −70.869 | −68.327 | −2.542 |  |
| Pb 79 | 7.06 | −62.561 | −60.127 | −2.434 |  |
| Pb 80 | 7.20 | −62.423 | −60.127 | −2.295 |  |
| Cs 69 | 9.80 | −79.592 | −76.654 | −2.939 |  |
| Cs 70 | 9.88 | −79.601 | −76.614 | −2.988 |  |
| Cs 71 | 9.89 | −79.629 | −76.615 | −3.014 |  |
| Cs 72 | 9.96 | −79.637 | −76.570 | −3.067 |  |
| Br 49 | 9.97 | −70.922 | −68.837 | −2.085 |  |
| Br 51 | 10.09 | −70.435 | −68.407 | −2.028 |  |
| Br 50 | 10.10 | −70.427 | −68.405 | −2.023 |  |
| Br 52 | 10.23 | −70.640 | −69.156 | −1.484 |  |

The 40 inner atoms' mean shift is −2.211 eV, with a scatter of 0.124 about a slope that, if it went on, would drop 0.05 eV from the middle to a side.

So the crystal's valence top lies at 0.388 + (−2.211) = −1.823 eV on the slab's zero. The ionisation energy is 3.819 − (−1.823) = 5.641 eV, as the mean of 6.50 below and 4.79 above. The electron affinity is that less the gap, 5.641 − 1.815 = 3.826 eV.

To test the mesh, the slab's starting geometry is run on 3×1×1 and on 4×2×1. The cores' potentials and the planar averages, on each in turn:

```
 average (electrostatic) potential at core
       1 -99.9019       2 -99.9041       3-100.1981       4-100.1969       5 -70.7755
       6 -70.8546       7 -70.7289       8 -70.1273       9 -70.1328      10 -70.7089
      11 -70.8465      12 -70.7799      13 -70.3352      14 -70.9535      15 -70.9438
      16 -71.2222      17 -70.4270      18 -70.4176      19 -70.4168      20 -70.6800
      21 -70.4053      22 -70.6531      23 -70.6895      24 -70.6748      25 -70.8755
      26 -70.6576      27 -70.6584      28 -71.5407      29 -70.8745      30 -70.8165
      31 -70.8713      32 -70.8220      33 -70.8232      34 -70.8704      35 -70.8180
      36 -70.8740      37 -71.3771      38 -70.7319      39 -70.7238      40 -70.8198
      41 -70.9309      42 -70.9308      43 -70.9365      44 -70.9032      45 -70.9390
      46 -70.9063      47 -70.9139      48 -70.9182      49 -70.9758      50 -70.5117
      51 -70.5153      52 -70.7071      53 -66.3231      54 -66.3375      55 -66.4782
      56 -66.4807      57 -78.7936      58 -78.9368      59 -78.9048      60 -78.8392
      61 -78.8266      62 -78.8602      63 -78.8651      64 -78.8969      65 -78.9268
      66 -78.9543      67 -78.9552      68 -78.9782      69 -79.6747      70 -79.7090
      71 -79.7111      72 -79.7339      73-101.6770      74-101.9884      75 -62.8971
      76 -62.0447      77 -62.6584      78 -62.5127      79 -62.6095      80 -62.5346

−16.91 4.886; −15.41 4.886; −13.91 4.886; −12.41 4.731; −10.91 −5.555; −9.41 1.157; −7.91 −5.635; −6.41 2.403; −4.91 −6.373; −3.41 1.618; −1.91 −3.404; −0.41 0.911; 1.09 −9.195; 2.59 1.974; 4.09 −6.269; 5.59 2.659; 7.09 −9.421; 8.59 1.976; 10.09 −7.005; 11.59 2.502; 13.09 2.822; 14.59 2.813; 16.09 2.805; 17.59 2.801

 average (electrostatic) potential at core
       1 -99.8992       2 -99.9026       3-100.1969       4-100.1955       5 -70.7756
       6 -70.8548       7 -70.7256       8 -70.1295       9 -70.1338      10 -70.7059
      11 -70.8465      12 -70.7804      13 -70.3372      14 -70.9547      15 -70.9450
      16 -71.2217      17 -70.4271      18 -70.4178      19 -70.4153      20 -70.6787
      21 -70.4039      22 -70.6520      23 -70.6895      24 -70.6750      25 -70.8747
      26 -70.6582      27 -70.6588      28 -71.5416      29 -70.8751      30 -70.8183
      31 -70.8717      32 -70.8241      33 -70.8252      34 -70.8708      35 -70.8198
      36 -70.8747      37 -71.3770      38 -70.7306      39 -70.7227      40 -70.8180
      41 -70.9302      42 -70.9301      43 -70.9344      44 -70.9007      45 -70.9371
      46 -70.9036      47 -70.9124      48 -70.9166      49 -70.9751      50 -70.5133
      51 -70.5166      52 -70.7069      53 -66.3200      54 -66.3341      55 -66.4763
      56 -66.4788      57 -78.7930      58 -78.9358      59 -78.9041      60 -78.8377
      61 -78.8252      62 -78.8584      63 -78.8632      64 -78.8951      65 -78.9258
      66 -78.9530      67 -78.9536      68 -78.9759      69 -79.6742      70 -79.7080
      71 -79.7103      72 -79.7327      73-101.6766      74-101.9886      75 -62.8911
      76 -62.0427      77 -62.6563      78 -62.5076      79 -62.6093      80 -62.5338

−16.91 4.889; −15.41 4.889; −13.91 4.888; −12.41 4.733; −10.91 −5.552; −9.41 1.159; −7.91 −5.633; −6.41 2.405; −4.91 −6.370; −3.41 1.619; −1.91 −3.401; −0.41 0.913; 1.09 −9.193; 2.59 1.976; 4.09 −6.267; 5.59 2.661; 7.09 −9.419; 8.59 1.979; 10.09 −7.004; 11.59 2.502; 13.09 2.816; 14.59 2.801; 16.09 2.791; 17.59 2.787
```

The vacuum level less the inner cores' mean is 3.844 − (−73.801) = 77.645 eV on the first, and 3.838 − (−73.800) = 77.638 on the second.

At each point of the relaxation the driver returned the mean vacuum level and the held cores' mean potential, in eV.

| Point | Vacuum | Cores | Difference |
| --- | --- | --- | --- |
| 1 | 3.844 | −73.801 | 77.645 |
| 2 | 3.819 | −73.760 | 77.579 |

For both energies the error in eV is 0.124 for the inner cores' scatter, 0.048 for the field inside, 0.066 for the last step of the relaxation and 0.007 for the mesh, which combine as √(0.124² + 0.048² + 0.066² + 0.007²) = 0.149. The slab's highest filled level lies 0.01 eV below the crystal's valence top. Within the atoms' spheres it is 65% Br p, 24% Pb s and 6% Mn d, with 5% on the 25% of the atoms that lie within 2.5 Å of the outermost. The slab's lowest empty level lies 0.05 eV below the crystal's conduction bottom. Within the atoms' spheres it is 35% Hg s, 33% Br p and 13% Pb p, with 5% on the 25% of the atoms that lie within 2.5 Å of the outermost.

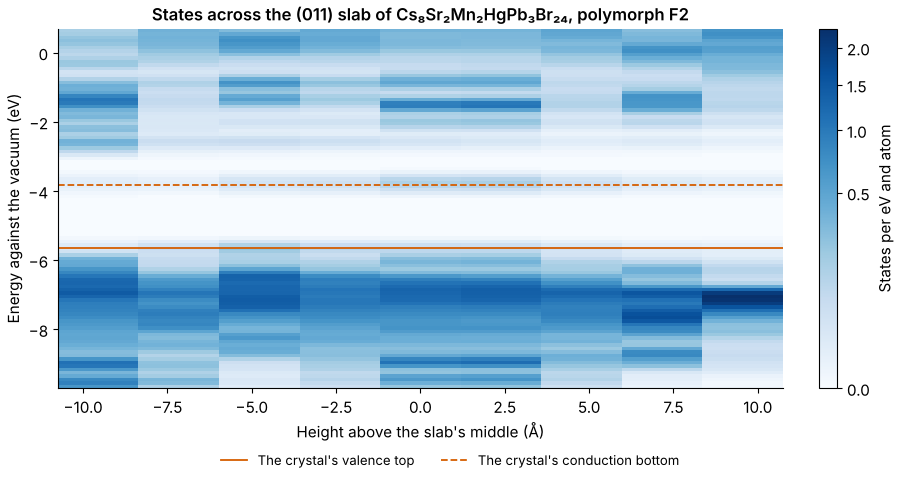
The density of states in slices across the (011) slab in r²SCAN+rVV10+U, counting only what lies within the atoms' spheres, with each atom shared between its two nearest slices. It comes from a 3×1×1 mesh with each level broadened by a Gaussian of 0.1 eV, so edges are blurred and a wide band can show false dips. The colour scale is stretched at its low end, so that faint states show.

These are the states per eV and atom near the edges, by slices of height in Å. Energies are in eV from the crystal's valence top.

| Energy | −10.7 to −8.4 | −8.4 to −6.0 | −6.0 to −3.6 | −3.6 to −1.2 | −1.2 to 1.2 | 1.2 to 3.6 | 3.6 to 6.0 | 6.0 to 8.4 | 8.4 to 10.7 |
| --- | --- | --- | --- | --- | --- | --- | --- | --- | --- |
| −2.41 | 0.494 | 0.495 | 0.358 | 0.449 | 0.592 | 0.591 | 0.502 | 0.782 | 0.269 |
| −2.21 | 0.619 | 0.838 | 0.433 | 0.579 | 0.663 | 0.642 | 0.673 | 1.051 | 0.264 |
| −2.01 | 0.756 | 0.881 | 0.680 | 0.763 | 0.718 | 0.681 | 0.884 | 1.686 | 0.553 |
| −1.81 | 0.882 | 0.919 | 1.107 | 0.882 | 0.852 | 0.884 | 0.915 | 1.418 | 1.129 |
| −1.61 | 0.947 | 0.688 | 1.407 | 1.024 | 1.091 | 1.137 | 0.973 | 1.012 | 2.001 |
| −1.41 | 1.297 | 0.970 | 1.412 | 0.985 | 1.227 | 1.340 | 1.207 | 1.401 | 2.295 |
| −1.21 | 1.342 | 0.894 | 1.273 | 1.064 | 1.309 | 1.395 | 1.196 | 1.193 | 1.239 |
| −1.01 | 1.275 | 0.676 | 1.218 | 0.900 | 1.076 | 1.112 | 0.715 | 0.310 | 0.120 |
| −0.81 | 1.037 | 0.414 | 1.327 | 0.771 | 0.627 | 0.571 | 0.364 | 0.288 | 0.080 |
| −0.61 | 0.655 | 0.132 | 0.495 | 0.229 | 0.202 | 0.206 | 0.167 | 0.388 | 0.112 |
| −0.41 | 0.439 | 0.077 | 0.157 | 0.134 | 0.338 | 0.361 | 0.130 | 0.103 | 0.039 |
| −0.21 | 0.149 | 0.049 | 0.132 | 0.057 | 0.153 | 0.165 | 0.034 | 0.015 | 0.007 |
| −0.01 | 0.027 | 0.072 | 0.236 | 0.115 | 0.096 | 0.090 | 0.037 | 0.015 | 0.010 |
| 0.19 | 0.003 | 0.008 | 0.027 | 0.013 | 0.012 | 0.011 | 0.004 | 0.002 | 0.001 |
| 0.39 | 0.000 | 0.000 | 0.000 | 0.000 | 0.000 | 0.000 | 0.000 | 0.000 | 0.000 |
| 0.59 | 0.000 | 0.000 | 0.000 | 0.000 | 0.000 | 0.000 | 0.000 | 0.000 | 0.000 |
| 0.79 | 0.000 | 0.000 | 0.000 | 0.000 | 0.000 | 0.000 | 0.000 | 0.000 | 0.000 |
| 0.99 | 0.000 | 0.000 | 0.000 | 0.000 | 0.000 | 0.000 | 0.000 | 0.000 | 0.000 |
| 1.19 | 0.000 | 0.000 | 0.000 | 0.000 | 0.000 | 0.000 | 0.000 | 0.000 | 0.000 |
| 1.39 | 0.000 | 0.000 | 0.000 | 0.000 | 0.000 | 0.000 | 0.000 | 0.000 | 0.000 |
| 1.59 | 0.001 | 0.001 | 0.003 | 0.005 | 0.012 | 0.013 | 0.005 | 0.002 | 0.001 |
| 1.79 | 0.007 | 0.005 | 0.027 | 0.035 | 0.102 | 0.111 | 0.038 | 0.012 | 0.007 |
| 1.99 | 0.007 | 0.005 | 0.026 | 0.031 | 0.102 | 0.111 | 0.032 | 0.011 | 0.006 |
| 2.19 | 0.000 | 0.000 | 0.001 | 0.001 | 0.003 | 0.004 | 0.001 | 0.000 | 0.000 |
| 2.39 | 0.000 | 0.000 | 0.000 | 0.000 | 0.000 | 0.000 | 0.000 | 0.000 | 0.000 |
| 2.59 | 0.002 | 0.000 | 0.000 | 0.000 | 0.000 | 0.000 | 0.000 | 0.000 | 0.000 |
| 2.79 | 0.088 | 0.005 | 0.004 | 0.002 | 0.001 | 0.001 | 0.000 | 0.000 | 0.000 |
| 2.99 | 0.349 | 0.044 | 0.050 | 0.035 | 0.024 | 0.017 | 0.007 | 0.011 | 0.005 |
| 3.19 | 0.188 | 0.035 | 0.040 | 0.031 | 0.022 | 0.015 | 0.006 | 0.010 | 0.004 |
| 3.39 | 0.280 | 0.019 | 0.008 | 0.007 | 0.039 | 0.042 | 0.006 | 0.009 | 0.003 |
| 3.59 | 0.147 | 0.021 | 0.037 | 0.039 | 0.196 | 0.212 | 0.041 | 0.101 | 0.040 |
| 3.79 | 0.332 | 0.020 | 0.022 | 0.021 | 0.129 | 0.141 | 0.024 | 0.066 | 0.026 |
| 3.99 | 0.382 | 0.039 | 0.055 | 0.034 | 0.461 | 0.512 | 0.084 | 0.415 | 0.090 |
| 4.19 | 0.995 | 0.075 | 0.364 | 0.146 | 0.924 | 1.015 | 0.127 | 0.653 | 0.104 |

### The hybrid's correction

A semilocal functional usually puts a crystal's filled levels too high and its gap too narrow. The effect of the hybrid HSE06 is found on a thin slab of 40 atoms cut on (011) and relaxed in PET-OMat, and on the crystal. Each is run in both functionals at one geometry, cutoff (500 eV) and mesh, so that those errors cancel. The slab gives the move of the valence top against the vacuum, and the crystal the change of the gap. The hybrid has no U.

The thin slab in r²SCAN+rVV10+U, with its cycles, its levels at the two edges and its planar average:

```
       N       E                     dE             d eps       ncg     rms          rms(c)
DAV:   1    -0.870787926783E+03   -0.87079E+03   -0.75843E+00  1245   0.120E+01    0.126E+01
DAV:   2    -0.870804150821E+03   -0.16224E-01   -0.60254E-01  1560   0.365E+00    0.102E+01
DAV:   3    -0.870741513936E+03    0.62637E-01   -0.29468E-01  1440   0.352E+00    0.126E+00
DAV:   4    -0.870753375408E+03   -0.11861E-01   -0.75617E-02  1470   0.145E+00    0.100E+00
DAV:   5    -0.870751771789E+03    0.16036E-02   -0.80802E-03  1590   0.647E-01    0.747E-01
DAV:   6    -0.870748182644E+03    0.35891E-02   -0.30370E-03  1410   0.267E-01    0.234E-01
DAV:   7    -0.870748225948E+03   -0.43305E-04   -0.16142E-03  1455   0.280E-01    0.181E-01
DAV:   8    -0.870747861853E+03    0.36409E-03   -0.29444E-04  1455   0.104E-01    0.907E-02
DAV:   9    -0.870748645592E+03   -0.78374E-03   -0.92038E-04  1095   0.143E-01    0.769E-02
DAV:  10    -0.870749471705E+03   -0.82611E-03   -0.71878E-04  1335   0.121E-01    0.472E-02
DAV:  11    -0.870750221631E+03   -0.74993E-03   -0.28518E-04  1170   0.593E-02    0.428E-02
DAV:  12    -0.870751769035E+03   -0.15474E-02   -0.63088E-04  1170   0.135E-01    0.405E-02
DAV:  13    -0.870752289557E+03   -0.52052E-03   -0.31482E-04  1410   0.540E-02    0.296E-02
DAV:  14    -0.870752823565E+03   -0.53401E-03   -0.80436E-05  1050   0.415E-02    0.150E-02
DAV:  15    -0.870753475011E+03   -0.65145E-03   -0.23616E-04  1005   0.417E-02    0.123E-02
DAV:  16    -0.870753655279E+03   -0.18027E-03   -0.69344E-05  1140   0.303E-02    0.699E-03
DAV:  17    -0.870753878622E+03   -0.22334E-03   -0.58542E-05   870   0.242E-02    0.983E-03
DAV:  18    -0.870753997307E+03   -0.11868E-03   -0.73441E-05  1110   0.280E-02    0.130E-02
DAV:  19    -0.870754018229E+03   -0.20922E-04   -0.72835E-06   750   0.175E-02    0.673E-03
DAV:  20    -0.870754038988E+03   -0.20759E-04   -0.12065E-05   780   0.193E-02    0.407E-03
DAV:  21    -0.870754040950E+03   -0.19625E-05   -0.10889E-05   765   0.164E-02
   1 F= -.87075404E+03 E0= -.87075404E+03  d E =-.490270E-14  mag=     0.0000

 spin component 2
 k-point     1 :       0.0000    0.0000    0.0000
  band No.  band energies     occupation 
    177      -3.3452      1.00000
    178      -3.2611      1.00000
    179      -3.0213      1.00000
    180       0.1048      0.00000
    181       0.3358      0.00000
    182       0.7030      0.00000

 spin component 1
 k-point     1 :       0.0000    0.0000    0.0000
  band No.  band energies     occupation 
    177      -3.2332      1.00000
    178      -3.1911      1.00000
    179      -3.0712      1.00000
    180       0.1017      0.00000
    181       0.3308      0.00000
    182       0.7295      0.00000

−12.18 3.822; −11.68 3.822; −11.18 3.823; −10.68 3.823; −10.18 3.823; −9.68 3.824; −9.18 3.824; −8.68 3.824; −8.18 3.822; −7.68 3.814; −7.18 3.774; −6.68 3.571; −6.18 2.573; −5.68 −1.165; −5.18 −5.850; −4.68 −6.984; −4.18 −4.584; −3.68 −1.271; −3.18 −0.365; −2.68 −2.449; −2.18 −5.186; −1.68 −5.288; −1.18 −2.430; −0.68 0.650; −0.18 0.574; 0.32 −2.836; 0.82 −6.665; 1.32 −7.532; 1.82 −4.905; 2.32 −1.480; 2.82 −0.079; 3.32 −1.975; 3.82 −5.487; 4.32 −6.614; 4.82 −3.686; 5.32 −0.097; 5.82 1.432; 6.32 1.757; 6.82 1.824; 7.32 1.838; 7.82 1.841; 8.32 1.841; 8.82 1.841; 9.32 1.840; 9.82 1.840; 10.32 1.839; 10.82 1.838; 11.32 1.838; 11.82 1.837; 12.32 1.837
```

The crystal in r²SCAN+rVV10+U:

```
       N       E                     dE             d eps       ncg     rms          rms(c)
DAV:   1    -0.875926564500E+03   -0.87593E+03   -0.76264E+00  2490   0.110E+01    0.129E+01
DAV:   2    -0.875944245420E+03   -0.17681E-01   -0.41776E-01  3255   0.430E+00    0.100E+01
DAV:   3    -0.875905076178E+03    0.39169E-01   -0.25564E-01  3105   0.460E+00    0.140E+00
DAV:   4    -0.875908427443E+03   -0.33513E-02   -0.37460E-02  3180   0.127E+00    0.805E-01
DAV:   5    -0.875907315954E+03    0.11115E-02   -0.79401E-03  3210   0.105E+00    0.482E-01
DAV:   6    -0.875907021624E+03    0.29433E-03   -0.20289E-03  3435   0.211E-01    0.175E-01
DAV:   7    -0.875906824602E+03    0.19702E-03   -0.53061E-04  2685   0.320E-01    0.684E-02
DAV:   8    -0.875906818000E+03    0.66021E-05   -0.27576E-04  3045   0.523E-02    0.537E-02
DAV:   9    -0.875906867218E+03   -0.49218E-04   -0.63509E-05  2280   0.101E-01    0.202E-02
DAV:  10    -0.875906862138E+03    0.50800E-05   -0.15935E-05  1815   0.227E-02
   1 F= -.87590686E+03 E0= -.87590686E+03  d E =-.345618E-90  mag=     0.0000

 spin component 1
 k-point     2 :       0.5000    0.0000    0.0000
  band No.  band energies     occupation 
    177      -0.1061      1.00000
    178      -0.0560      1.00000
    179       0.4350      1.00000
    180       2.5832      0.00000
    181       3.7763      0.00000
    182       3.9743      0.00000

 spin component 1
 k-point     1 :       0.0000    0.0000    0.0000
  band No.  band energies     occupation 
    177      -0.0103      1.00000
    178      -0.0054      1.00000
    179       0.0566      1.00000
    180       2.3388      0.00000
    181       3.7197      0.00000
    182       3.8643      0.00000
```

The thin slab in HSE06, with its cycles, its levels at the two edges and its planar average:

```
       N       E                     dE             d eps       ncg     rms          rms(c)
DAV:   1    -0.192957770459E+03   -0.19296E+03   -0.15498E+01  1620   0.326E+01    0.375E+01
DAV:   2    -0.193017991025E+03   -0.60221E-01   -0.97968E-01  1650   0.644E+00    0.329E+01
DAV:   3    -0.193218206314E+03   -0.20022E+00   -0.47821E+00  1410   0.173E+01    0.225E+01
DAV:   4    -0.192851170965E+03    0.36704E+00   -0.96904E-01  1320   0.895E+00    0.307E+00
DAV:   5    -0.192845802567E+03    0.53684E-02   -0.17942E-01  1380   0.335E+00    0.295E+00
DAV:   6    -0.192849333004E+03   -0.35304E-02   -0.19677E-02  1560   0.511E-01    0.576E-01
DAV:   7    -0.192848755702E+03    0.57730E-03   -0.64991E-03  1500   0.132E+00    0.237E-01
DAV:   8    -0.192848958828E+03   -0.20313E-03   -0.11824E-03  1470   0.909E-02    0.198E-01
DAV:   9    -0.192848897118E+03    0.61710E-04   -0.36143E-04  1530   0.295E-01    0.997E-02
DAV:  10    -0.192848949288E+03   -0.52170E-04   -0.53768E-05  1500   0.230E-02    0.235E-02
DAV:  11    -0.192848980218E+03   -0.30930E-04   -0.23285E-05  1260   0.404E-02    0.137E-02
DAV:  12    -0.192849014458E+03   -0.34240E-04   -0.12997E-05  1200   0.252E-02    0.632E-03
DAV:  13    -0.192849039953E+03   -0.25495E-04   -0.16233E-06   900   0.190E-02    0.313E-03
DAV:  14    -0.192849065583E+03   -0.25631E-04   -0.14727E-06   810   0.109E-02    0.335E-03
DAV:  15    -0.192849089688E+03   -0.24104E-04   -0.14442E-06   870   0.951E-03    0.287E-03
DAV:  16    -0.192849108840E+03   -0.19152E-04   -0.18155E-06   840   0.903E-03    0.178E-03
DAV:  17    -0.192849123871E+03   -0.15031E-04   -0.29603E-06   900   0.116E-02    0.144E-03
DAV:  18    -0.192849129442E+03   -0.55707E-05   -0.10235E-06   960   0.497E-03    0.103E-03
DAV:  19    -0.192849133477E+03   -0.40352E-05   -0.45632E-07   870   0.487E-03    0.561E-04
DAV:  20    -0.192849138367E+03   -0.48895E-05   -0.33510E-07   840   0.328E-03    0.940E-04
DAV:  21    -0.192849142202E+03   -0.38350E-05   -0.21082E-07   840   0.321E-03
   1 F= -.19284914E+03 E0= -.19284914E+03  d E =-.123207E-71  mag=     0.0000

 spin component 2
 k-point     1 :       0.0000    0.0000    0.0000
  band No.  band energies     occupation 
    177      -3.8265      1.00000
    178      -3.6131      1.00000
    179      -3.5561      1.00000
    180       0.4520      0.00000
    181       0.5004      0.00000
    182       0.8711      0.00000

 spin component 1
 k-point     1 :       0.0000    0.0000    0.0000
  band No.  band energies     occupation 
    177      -3.6929      1.00000
    178      -3.6033      1.00000
    179      -3.5629      1.00000
    180       0.4364      0.00000
    181       0.5088      0.00000
    182       0.9027      0.00000

−12.18 3.821; −11.68 3.821; −11.18 3.821; −10.68 3.821; −10.18 3.821; −9.68 3.821; −9.18 3.821; −8.68 3.820; −8.18 3.818; −7.68 3.810; −7.18 3.768; −6.68 3.564; −6.18 2.562; −5.68 −1.166; −5.18 −5.841; −4.68 −6.969; −4.18 −4.574; −3.68 −1.283; −3.18 −0.380; −2.68 −2.461; −2.18 −5.196; −1.68 −5.296; −1.18 −2.452; −0.68 0.618; −0.18 0.544; 0.32 −2.849; 0.82 −6.650; 1.32 −7.514; 1.82 −4.894; 2.32 −1.492; 2.82 −0.101; 3.32 −1.986; 3.82 −5.482; 4.32 −6.597; 4.82 −3.674; 5.32 −0.091; 5.82 1.437; 6.32 1.762; 6.82 1.830; 7.32 1.845; 7.82 1.848; 8.32 1.849; 8.82 1.849; 9.32 1.849; 9.82 1.849; 10.32 1.849; 10.82 1.849; 11.32 1.849; 11.82 1.849; 12.32 1.849
```

The crystal in HSE06:

```
       N       E                     dE             d eps       ncg     rms          rms(c)
DAV:   1    -0.195130268922E+03   -0.19513E+03   -0.15054E+01  3060   0.327E+01    0.375E+01
DAV:   2    -0.195206566460E+03   -0.76298E-01   -0.95199E-01  3180   0.529E+00    0.326E+01
DAV:   3    -0.195365345338E+03   -0.15878E+00   -0.42381E+00  2790   0.137E+01    0.209E+01
DAV:   4    -0.195046307543E+03    0.31904E+00   -0.84799E-01  2610   0.719E+00    0.307E+00
DAV:   5    -0.195041319850E+03    0.49877E-02   -0.13403E-01  2880   0.249E+00    0.305E+00
DAV:   6    -0.195043316725E+03   -0.19969E-02   -0.76455E-03  3000   0.286E-01    0.724E-01
DAV:   7    -0.195043378197E+03   -0.61472E-04   -0.31258E-03  2880   0.733E-01    0.230E-01
DAV:   8    -0.195043276374E+03    0.10182E-03   -0.53484E-04  2760   0.247E-01    0.281E-01
DAV:   9    -0.195043265299E+03    0.11076E-04   -0.13196E-04  3060   0.133E-01    0.886E-02
DAV:  10    -0.195043271528E+03   -0.62296E-05   -0.15977E-05  2400   0.424E-02    0.390E-02
DAV:  11    -0.195043270295E+03    0.12329E-05   -0.27111E-05  2850   0.513E-02
   1 F= -.19504327E+03 E0= -.19504327E+03  d E =-.659659E-54  mag=     0.0000

 spin component 1
 k-point     2 :       0.5000    0.0000    0.0000
  band No.  band energies     occupation 
    177      -0.5351      1.00000
    178      -0.4605      1.00000
    179       0.1297      1.00000
    180       2.8392      0.00000
    181       3.9127      0.00000
    182       4.1308      0.00000

 spin component 1
 k-point     1 :       0.0000    0.0000    0.0000
  band No.  band energies     occupation 
    177      -0.4040      1.00000
    178      -0.3233      1.00000
    179      -0.2919      1.00000
    180       2.5733      0.00000
    181       3.8524      0.00000
    182       4.0230      0.00000
```

| eV | r²SCAN+rVV10+U | HSE06 |
| --- | --- | --- |
| Slab (1×1×1): vacuum level | 2.830 | 2.835 |
| Slab: highest filled level | −3.021 | −3.556 |
| Slab: their difference | 5.851 | 6.391 |
| Crystal (2×1×1): highest filled level | 0.435 | 0.130 |
| Crystal: lowest empty level | 2.339 | 2.573 |
| Crystal: gap on that mesh | 1.904 | 2.443 |

HSE06 changes the ionisation energy by 6.391 − 5.851 = +0.540 eV, and the gap by +0.539 eV, to 2.35. The electron affinity therefore changes by +0.001 eV. These changes are applied to every face, which assumes that the thin slab's levels respond as the crystal's do. As a test, the thin slab's own gap goes from 3.123 to 3.992 eV, a change that differs from the crystal's by 0.330 eV. That is taken as the error of the shift, though it tests the gap and not the valence top alone.

### The alignment

| Face | Ionisation energy, r²SCAN+rVV10+U (eV) | Electron affinity (eV) | Ionisation energy, shifted by HSE06 (eV) | Electron affinity (eV) |
| --- | --- | --- | --- | --- |
| (011) | 5.64 | 3.83 | 6.18 | 3.83 |

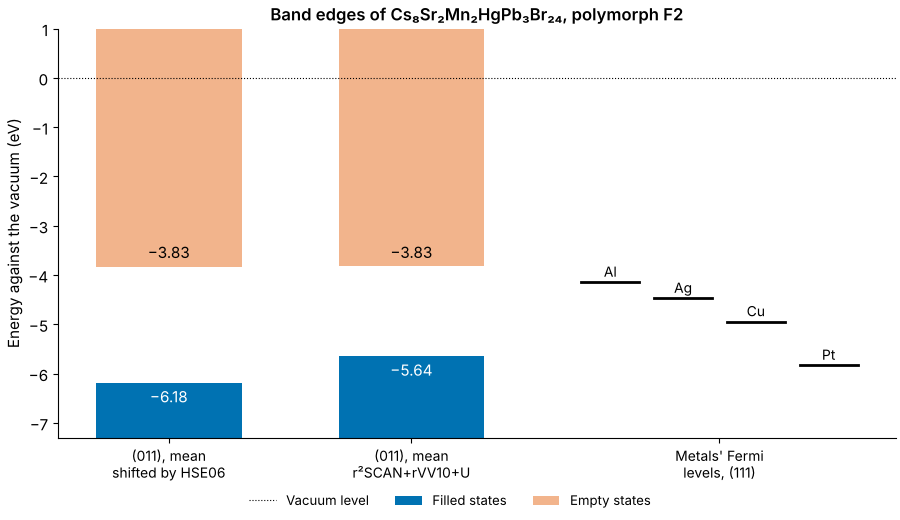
The band edges against the vacuum, face by face, beside the Fermi levels of metals as calculated in r²SCAN+rVV10. A mean is that of a slab's two unlike sides.

In r²SCAN+rVV10+U the (011) slab has no state as much as 0.15 eV inside the crystal's gap, on its k-mesh.

By the Schottky–Mott rule a metal of work function Φ has a barrier of Φ less the affinity for electrons, and of the ionisation energy less Φ for holes. A negative barrier means that carriers spill in. Real interfaces have states of their own, which draw the barriers toward a common value. The metals' work functions come from (111) slabs, calculated in r²SCAN+rVV10 by the same method. For each, the Fermi level and the planar average were:

```
Al, 9 layers, 20×20×1 mesh

 E-fermi :   4.0038     XC(G=0):  -7.6679     alpha+bet : -9.9940

−14.64 8.146; −13.14 8.146; −11.64 8.032; −10.14 3.371; −8.64 −3.695; −7.14 −11.490; −5.64 3.044; −4.14 −6.661; −2.64 −9.401; −1.14 3.188; 0.36 −9.142; 1.86 −6.858; 3.36 3.047; 4.86 −11.383; 6.36 −4.547; 7.86 2.814; 9.36 −13.411; 10.86 7.278; 12.36 8.130; 13.86 8.147; 15.36 8.145
```

So Al has 8.146 − (4.004) = 4.14 eV.

```
Ag, 9 layers, 20×20×1 mesh

 E-fermi :   3.0705     XC(G=0):  -8.9833     alpha+bet : -6.3007

−15.12 7.538; −13.62 7.537; −12.12 7.489; −10.62 5.384; −9.12 −10.134; −7.62 −4.396; −6.12 2.654; −4.62 −13.264; −3.12 0.235; −1.62 −0.237; −0.12 −13.071; 1.38 2.918; 2.88 −5.026; 4.38 −9.917; 5.88 3.656; 7.38 −9.875; 8.88 −4.741; 10.38 3.585; 11.88 7.450; 13.38 7.536; 14.88 7.538
```

So Ag has 7.538 − (3.070) = 4.47 eV.

```
Cu, 10 layers, 22×22×1 mesh

 E-fermi :   1.7365     XC(G=0):  -9.4817     alpha+bet : -7.3724

−14.81 6.679; −13.31 6.674; −11.81 6.627; −10.31 4.255; −8.81 −5.879; −7.31 −8.695; −5.81 −1.137; −4.31 0.255; −2.81 −7.567; −1.31 −7.301; 0.19 0.661; 1.69 −1.623; 3.19 −9.003; 4.69 −5.147; 6.19 1.355; 7.69 −3.765; 9.19 −9.046; 10.69 5.743; 12.19 6.656; 13.69 6.675; 15.19 6.680
```

So Cu has 6.679 − (1.736) = 4.94 eV.

```
Pt, 9 layers, 20×20×1 mesh

 E-fermi :   4.3449     XC(G=0): -10.1580     alpha+bet : -9.2344

−14.69 10.172; −13.19 10.170; −11.69 10.127; −10.19 6.765; −8.69 −10.223; −7.19 −10.721; −5.69 3.965; −4.19 −12.144; −2.69 −10.215; −1.19 3.995; 0.31 −12.902; 1.81 −9.117; 3.31 3.831; 4.81 −13.684; 6.31 −8.427; 7.81 4.113; 9.31 −14.334; 10.81 9.616; 12.31 10.164; 13.81 10.171; 15.31 10.172
```

So Pt has 10.172 − (4.345) = 5.83 eV.

The barriers are those on (011), as the mean of its two sides, in the HSE06-shifted levels, whose ionisation energy is 6.18 eV and affinity 3.83 eV.

| Metal | Φ on (111) (eV) | Barrier for electrons (eV) | Barrier for holes (eV) |
| --- | --- | --- | --- |
| Al | 4.14 | 0.31 | 2.04 |
| Ag | 4.47 | 0.64 | 1.71 |
| Cu | 4.94 | 1.12 | 1.24 |
| Pt | 5.83 | 2.00 | 0.35 |

### Other orderings of this polymorph

#### F2-6

It stands for 18% of the weight at 300 K. For its crystal VASP printed:

```
 average (electrostatic) potential at core
       1 -97.9245       2 -97.7956       3 -68.6236       4 -68.5507       5 -68.8089
       6 -68.3782       7 -68.5467       8 -68.3938       9 -68.7069      10 -68.4713
      11 -68.8111      12 -68.3823      13 -68.4258      14 -68.2904      15 -68.7106
      16 -68.5775      17 -68.6628      18 -68.2743      19 -68.5758      20 -68.4114
      21 -68.6232      22 -68.4459      23 -68.6561      24 -68.4325      25 -68.5674
      26 -68.4279      27 -64.1491      28 -64.0158      29 -76.6085      30 -76.6179
      31 -76.5991      32 -76.6081      33 -76.5832      34 -76.5778      35 -76.6022
      36 -76.6085      37 -99.4688      38 -60.1827      39 -60.3259      40 -60.3239

 spin component 1
 k-point     8 :       0.3333    0.5000    0.5000
  band No.  band energies     occupation 
    182      -0.0663      1.00000
    183       0.3099      1.00000
    184       0.4925      1.00000
    185       2.3851      0.00000
    186       4.0245      0.00000
    187       4.1184      0.00000

 spin component 1
 k-point     1 :       0.0000    0.0000    0.0000
  band No.  band energies     occupation 
    182      -0.0579      1.00000
    183       0.0128      1.00000
    184       0.3961      1.00000
    185       2.3387      0.00000
    186       4.0670      0.00000
    187       4.1816      0.00000
```

On this mesh its valence top is 0.492 eV, and its gap is 1.847 eV.

##### The (0 1 −1) face of F2-6

The slab has 80 atoms in 2 repeats of the crystal, and as cut is 15.6 Å thick. No thicker one was run in DFT.

This is VASP's electrostatic energy of an electron, averaged over planes, on the slab's own zero. Each pair is a height above the slab's middle in Å and the energy in eV.

```
−15.51 3.396; −15.01 3.396; −14.51 3.396; −14.01 3.396; −13.51 3.396; −13.01 3.396; −12.51 3.396; −12.01 3.396; −11.51 3.396; −11.01 3.396; −10.51 3.395; −10.01 3.391; −9.51 3.371; −9.01 3.279; −8.51 2.856; −8.01 0.950; −7.51 −0.703; −7.01 −1.433; −6.51 −3.628; −6.01 −7.447; −5.51 −6.515; −5.01 −2.422; −4.51 −1.384; −4.01 −2.013; −3.51 −1.710; −3.01 −1.658; −2.51 −4.930; −2.01 −8.171; −1.51 −5.777; −1.01 −1.726; −0.51 −1.551; −0.01 −2.263; 0.49 −1.619; 0.99 −1.517; 1.49 −4.962; 1.99 −7.970; 2.49 −5.653; 2.99 −2.079; 3.49 −1.481; 3.99 −1.692; 4.49 −1.324; 4.99 −1.992; 5.49 −5.734; 5.99 −8.071; 6.49 −4.942; 6.99 −1.413; 7.49 −0.825; 7.99 0.420; 8.49 2.552; 8.99 3.187; 9.49 3.323; 9.99 3.351; 10.49 3.358; 10.99 3.359; 11.49 3.360; 11.99 3.360; 12.49 3.360; 12.99 3.360; 13.49 3.360; 13.99 3.360; 14.49 3.360; 14.99 3.360; 15.49 3.360
```

The vacuum level, read 1.5 Å from the cell's edge, is 3.396 eV below the slab and 3.360 above it. It changes by 0.000 eV over the next 0.7 Å inward.

VASP printed the potential at each atom's core, and the levels at the k-points of the slab's highest filled one and its lowest empty one:

```
 average (electrostatic) potential at core
       1-101.1053       2-101.3659       3-101.2679       4-101.1343       5 -71.4308
       6 -71.5938       7 -70.7868       8 -71.1355       9 -71.7477      10 -71.7342
      11 -71.7399      12 -71.7737      13 -71.8686      14 -71.5820      15 -71.5055
      16 -71.7610      17 -72.2669      18 -72.1047      19 -72.2103      20 -71.7149
      21 -71.8671      22 -71.9552      23 -71.8967      24 -71.9186      25 -71.8694
      26 -72.1534      27 -71.8384      28 -72.1018      29 -72.1633      30 -72.0905
      31 -71.8516      32 -71.7709      33 -72.1016      34 -72.0365      35 -71.9409
      36 -71.9401      37 -72.0854      38 -71.7178      39 -72.1818      40 -72.1280
      41 -72.5557      42 -71.3949      43 -71.9596      44 -71.5853      45 -71.7092
      46 -71.6836      47 -71.5709      48 -71.5946      49 -71.4098      50 -71.1506
      51 -70.8333      52 -72.0878      53 -67.6543      54 -67.5581      55 -67.4710
      56 -67.7043      57 -79.8570      58 -79.7632      59 -79.8311      60 -79.8858
      61 -79.9133      62 -79.9667      63 -79.9744      64 -79.9517      65 -79.9491
      66 -79.9636      67 -80.0205      68 -79.9613      69 -80.0083      70 -79.8383
      71 -79.8667      72 -80.1178      73-102.8277      74-102.9770      75 -63.7372
      76 -63.6346      77 -63.6787      78 -63.8690      79 -63.7449      80 -63.5471

 spin component 1
 k-point     2 :       0.3333    0.0000    0.0000
  band No.  band energies     occupation 
    366      -3.1157      1.00000
    367      -2.8984      1.00000
    368      -2.8828      1.00000
    369      -0.9517      0.00000
    370      -0.6259      0.00000
    371       0.3766      0.00000

 spin component 2
 k-point     1 :       0.0000    0.0000    0.0000
  band No.  band energies     occupation 
    346      -3.4454      1.00000
    347      -3.4344      1.00000
    348      -3.4079      1.00000
    349      -1.0465      0.00000
    350      -0.6994      0.00000
    351       0.4208      0.00000
```

The potential at each atom's core, in eV, is compared with that at the same site of the crystal. The atoms marked as inner give the shift between the two zeros, and the others show how far the face's influence reaches.

| Atom | Height (Å) | In the slab | In the crystal | Shift | Inner |
| --- | --- | --- | --- | --- | --- |
| Br 6 | −7.58 | −71.594 | −68.623 | −2.971 |  |
| Br 8 | −7.46 | −71.135 | −68.394 | −2.742 |  |
| Br 7 | −7.46 | −70.787 | −68.411 | −2.375 |  |
| Br 5 | −7.39 | −71.431 | −68.707 | −2.724 |  |
| Pb 75 | −6.28 | −63.737 | −60.324 | −3.413 |  |
| Sr 53 | −6.06 | −67.654 | −64.016 | −3.639 |  |
| Br 9 | −6.01 | −71.748 | −68.578 | −3.170 |  |
| Pb 76 | −5.92 | −63.635 | −60.326 | −3.309 |  |
| Br 10 | −5.90 | −71.734 | −68.547 | −3.188 |  |
| Cs 57 | −5.88 | −79.857 | −76.609 | −3.248 |  |
| Br 11 | −5.85 | −71.740 | −68.551 | −3.189 |  |
| Cs 58 | −5.78 | −79.763 | −76.602 | −3.161 |  |
| Cs 60 | −5.78 | −79.886 | −76.599 | −3.287 |  |
| Mn 1 | −5.78 | −101.105 | −97.796 | −3.310 |  |
| Br 12 | −5.75 | −71.774 | −68.576 | −3.198 |  |
| Cs 59 | −5.68 | −79.831 | −76.608 | −3.223 |  |
| Br 13 | −4.69 | −71.869 | −68.428 | −3.441 |  |
| Br 14 | −4.45 | −71.582 | −68.290 | −3.292 |  |
| Br 15 | −4.22 | −71.505 | −68.624 | −2.882 |  |
| Br 16 | −4.05 | −71.761 | −68.711 | −3.050 |  |
| Br 17 | −3.76 | −72.267 | −68.811 | −3.456 |  |
| Br 18 | −3.58 | −72.105 | −68.378 | −3.726 |  |
| Br 19 | −3.39 | −72.210 | −68.656 | −3.554 |  |
| Br 20 | −3.39 | −71.715 | −68.274 | −3.441 |  |
| Br 21 | −2.13 | −71.867 | −68.426 | −3.441 | yes |
| Cs 61 | −2.12 | −79.913 | −76.609 | −3.305 | yes |
| Cs 62 | −2.09 | −79.967 | −76.578 | −3.389 | yes |
| Pb 77 | −2.05 | −63.679 | −60.183 | −3.496 | yes |
| Br 22 | −1.99 | −71.955 | −68.567 | −3.388 | yes |
| Mn 2 | −1.97 | −101.366 | −97.924 | −3.441 | yes |
| Hg 73 | −1.97 | −102.828 | −99.469 | −3.359 | yes |
| Br 23 | −1.93 | −71.897 | −68.471 | −3.425 | yes |
| Sr 54 | −1.90 | −67.558 | −64.149 | −3.409 | yes |
| Cs 63 | −1.87 | −79.974 | −76.583 | −3.391 | yes |
| Cs 64 | −1.85 | −79.952 | −76.618 | −3.334 | yes |
| Br 24 | −1.81 | −71.919 | −68.446 | −3.473 | yes |
| Br 25 | −0.63 | −71.869 | −68.433 | −3.437 | yes |
| Br 26 | −0.52 | −72.153 | −68.663 | −3.491 | yes |
| Br 27 | −0.22 | −71.838 | −68.382 | −3.456 | yes |
| Br 28 | −0.17 | −72.102 | −68.809 | −3.293 | yes |
| Br 29 | 0.17 | −72.163 | −68.707 | −3.456 | yes |
| Br 30 | 0.25 | −72.091 | −68.623 | −3.467 | yes |
| Br 31 | 0.56 | −71.852 | −68.411 | −3.440 | yes |
| Br 32 | 0.57 | −71.771 | −68.394 | −3.377 | yes |
| Br 33 | 1.81 | −72.102 | −68.578 | −3.524 | yes |
| Pb 78 | 1.85 | −63.869 | −60.324 | −3.545 | yes |
| Cs 65 | 1.89 | −79.949 | −76.609 | −3.341 | yes |
| Cs 66 | 1.95 | −79.964 | −76.602 | −3.361 | yes |
| Br 34 | 2.00 | −72.037 | −68.547 | −3.490 | yes |
| Br 35 | 2.00 | −71.941 | −68.551 | −3.390 | yes |
| Mn 3 | 2.01 | −101.268 | −97.796 | −3.472 | yes |
| Sr 55 | 2.02 | −67.471 | −64.016 | −3.455 | yes |
| Cs 67 | 2.07 | −80.020 | −76.608 | −3.412 | yes |
| Pb 79 | 2.19 | −63.745 | −60.326 | −3.419 | yes |
| Cs 68 | 2.21 | −79.961 | −76.599 | −3.362 | yes |
| Br 36 | 2.23 | −71.940 | −68.576 | −3.364 | yes |
| Br 38 | 3.37 | −71.718 | −68.290 | −3.427 |  |
| Br 37 | 3.51 | −72.085 | −68.428 | −3.658 |  |
| Br 39 | 3.64 | −72.182 | −68.624 | −3.558 |  |
| Br 40 | 3.71 | −72.128 | −68.711 | −3.417 |  |
| Br 42 | 4.19 | −71.395 | −68.378 | −3.017 |  |
| Br 41 | 4.58 | −72.556 | −68.811 | −3.745 |  |
| Br 44 | 4.61 | −71.585 | −68.274 | −3.311 |  |
| Br 43 | 4.69 | −71.960 | −68.656 | −3.303 |  |
| Cs 69 | 5.82 | −80.008 | −76.609 | −3.400 |  |
| Cs 70 | 5.87 | −79.838 | −76.578 | −3.261 |  |
| Br 46 | 5.88 | −71.684 | −68.567 | −3.116 |  |
| Mn 4 | 5.89 | −101.134 | −97.924 | −3.210 |  |
| Br 47 | 5.93 | −71.571 | −68.471 | −3.100 |  |
| Br 45 | 5.93 | −71.709 | −68.426 | −3.283 |  |
| Br 48 | 5.96 | −71.595 | −68.446 | −3.149 |  |
| Hg 74 | 5.99 | −102.977 | −99.469 | −3.508 |  |
| Cs 72 | 6.03 | −80.118 | −76.618 | −3.500 |  |
| Pb 80 | 6.07 | −63.547 | −60.183 | −3.364 |  |
| Sr 56 | 6.10 | −67.704 | −64.149 | −3.555 |  |
| Cs 71 | 6.12 | −79.867 | −76.583 | −3.283 |  |
| Br 49 | 7.41 | −71.410 | −68.433 | −2.977 |  |
| Br 50 | 7.54 | −71.151 | −68.663 | −2.488 |  |
| Br 51 | 7.62 | −70.833 | −68.382 | −2.451 |  |
| Br 52 | 7.70 | −72.088 | −68.809 | −3.279 |  |

The 32 inner atoms' mean shift is −3.419 eV, with a scatter of 0.060 about a slope that, if it went on, would drop 0.04 eV from the middle to a side.

So the crystal's valence top lies at 0.492 + (−3.419) = −2.927 eV on the slab's zero. The ionisation energy is 3.378 − (−2.927) = 6.305 eV, as the mean of 6.32 below and 6.29 above. The electron affinity is that less the gap, 6.305 − 1.847 = 4.458 eV.

At each point of the relaxation the driver returned the mean vacuum level and the held cores' mean potential, in eV.

| Point | Vacuum | Cores | Difference |
| --- | --- | --- | --- |
| 1 | 3.450 | −75.811 | 79.261 |
| 2 | 3.389 | −75.712 | 79.101 |
| 3 | 3.378 | −75.709 | 79.087 |
| 4 | 3.378 | −75.718 | 79.096 |

For both energies the error in eV is 0.060 for the inner cores' scatter, 0.039 for the field inside and 0.009 for the last step of the relaxation, which combine as √(0.060² + 0.039² + 0.009²) = 0.072. The slab's highest filled level lies 0.04 eV above the crystal's valence top. Within the atoms' spheres it is 58% Br p, 31% Mn d and 7% Pb s, with 77% on the 40% of the atoms that lie within 2.5 Å of the outermost. The slab's lowest empty level lies 0.03 eV above the crystal's conduction bottom. Within the atoms' spheres it is 36% Hg s, 32% Br p and 17% Pb p, with 12% on the 40% of the atoms that lie within 2.5 Å of the outermost.

These are the states per eV and atom near the edges, by slices of height in Å. Energies are in eV from the crystal's valence top.

| Energy | −7.7 to −5.5 | −5.5 to −3.3 | −3.3 to −1.1 | −1.1 to 1.1 | 1.1 to 3.3 | 3.3 to 5.5 | 5.5 to 7.7 |
| --- | --- | --- | --- | --- | --- | --- | --- |
| −2.36 | 0.299 | 0.627 | 0.500 | 0.797 | 0.559 | 0.785 | 0.279 |
| −2.16 | 0.450 | 1.037 | 0.677 | 0.989 | 0.857 | 1.115 | 0.347 |
| −1.96 | 0.563 | 1.054 | 0.737 | 1.036 | 0.856 | 1.107 | 0.439 |
| −1.76 | 0.605 | 0.951 | 0.816 | 1.304 | 0.842 | 1.073 | 0.564 |
| −1.56 | 0.793 | 1.189 | 1.053 | 1.765 | 1.060 | 1.245 | 0.767 |
| −1.36 | 1.014 | 1.440 | 1.093 | 1.880 | 0.978 | 1.320 | 1.129 |
| −1.16 | 1.408 | 1.556 | 1.026 | 1.515 | 0.686 | 1.241 | 1.261 |
| −0.96 | 1.339 | 1.268 | 0.614 | 0.842 | 0.476 | 1.124 | 1.505 |
| −0.76 | 1.027 | 0.695 | 0.307 | 0.423 | 0.321 | 0.786 | 1.060 |
| −0.56 | 1.234 | 0.467 | 0.239 | 0.259 | 0.209 | 0.507 | 1.120 |
| −0.36 | 0.289 | 0.155 | 0.122 | 0.145 | 0.154 | 0.197 | 0.271 |
| −0.16 | 0.060 | 0.066 | 0.058 | 0.067 | 0.069 | 0.072 | 0.067 |
| 0.04 | 0.148 | 0.098 | 0.019 | 0.020 | 0.024 | 0.089 | 0.135 |
| 0.24 | 0.016 | 0.010 | 0.002 | 0.002 | 0.002 | 0.009 | 0.014 |
| 0.44 | 0.000 | 0.000 | 0.000 | 0.000 | 0.000 | 0.000 | 0.000 |
| 0.64 | 0.000 | 0.000 | 0.000 | 0.000 | 0.000 | 0.000 | 0.000 |
| 0.84 | 0.000 | 0.000 | 0.000 | 0.000 | 0.000 | 0.000 | 0.000 |
| 1.04 | 0.000 | 0.000 | 0.000 | 0.000 | 0.000 | 0.000 | 0.000 |
| 1.24 | 0.000 | 0.000 | 0.000 | 0.000 | 0.000 | 0.000 | 0.000 |
| 1.44 | 0.000 | 0.000 | 0.000 | 0.000 | 0.000 | 0.000 | 0.000 |
| 1.64 | 0.001 | 0.001 | 0.005 | 0.002 | 0.001 | 0.000 | 0.000 |
| 1.84 | 0.021 | 0.036 | 0.121 | 0.061 | 0.022 | 0.008 | 0.002 |
| 2.04 | 0.018 | 0.036 | 0.114 | 0.060 | 0.023 | 0.020 | 0.022 |
| 2.24 | 0.001 | 0.002 | 0.010 | 0.027 | 0.039 | 0.134 | 0.195 |
| 2.44 | 0.000 | 0.000 | 0.002 | 0.006 | 0.009 | 0.033 | 0.049 |
| 2.64 | 0.000 | 0.000 | 0.000 | 0.000 | 0.000 | 0.000 | 0.000 |
| 2.84 | 0.000 | 0.000 | 0.000 | 0.000 | 0.000 | 0.000 | 0.000 |
| 3.04 | 0.003 | 0.002 | 0.002 | 0.001 | 0.001 | 0.000 | 0.000 |
| 3.24 | 0.095 | 0.069 | 0.057 | 0.026 | 0.033 | 0.023 | 0.025 |
| 3.44 | 0.157 | 0.095 | 0.076 | 0.066 | 0.167 | 0.105 | 0.135 |
| 3.64 | 0.197 | 0.123 | 0.172 | 0.118 | 0.241 | 0.068 | 0.062 |
| 3.84 | 0.225 | 0.157 | 0.353 | 0.197 | 0.320 | 0.125 | 0.121 |
| 4.04 | 0.217 | 0.158 | 0.539 | 0.259 | 0.544 | 0.176 | 0.214 |
| 4.24 | 0.427 | 0.287 | 0.440 | 0.255 | 0.663 | 0.283 | 0.386 |

#### F2-60

It stands for 15% of the weight at 300 K. For its crystal VASP printed:

```
 average (electrostatic) potential at core
       1 -97.7950       2 -97.8916       3 -68.8188       4 -68.5773       5 -68.5951
       6 -68.4351       7 -68.4408       8 -68.4084       9 -68.7436      10 -68.5243
      11 -68.5218      12 -68.4527      13 -68.5543      14 -68.4063      15 -68.5136
      16 -68.4411      17 -68.6061      18 -68.4549      19 -68.5727      20 -68.4689
      21 -68.6309      22 -68.5967      23 -68.6889      24 -68.4404      25 -68.4688
      26 -68.4695      27 -64.2480      28 -64.0470      29 -76.6082      30 -76.5883
      31 -76.5658      32 -76.5787      33 -76.5845      34 -76.6010      35 -76.6103
      36 -76.6215      37 -99.4677      38 -60.3274      39 -60.2036      40 -60.2039

 spin component 1
 k-point     6 :       0.3333    0.0000    0.5000
  band No.  band energies     occupation 
    182      -0.0248      1.00000
    183       0.3041      1.00000
    184       0.4874      1.00000
    185       2.4975      0.00000
    186       4.0372      0.00000
    187       4.0715      0.00000

 spin component 1
 k-point     1 :       0.0000    0.0000    0.0000
  band No.  band energies     occupation 
    182      -0.0824      1.00000
    183       0.0062      1.00000
    184       0.4383      1.00000
    185       2.3867      0.00000
    186       3.9855      0.00000
    187       4.3069      0.00000
```

On this mesh its valence top is 0.487 eV, and its gap is 1.900 eV.

##### The (011) face of F2-60

The slab has 80 atoms in 2 repeats of the crystal, and as cut is 20.8 Å thick. No thicker one was run in DFT.

This is VASP's electrostatic energy of an electron, averaged over planes, on the slab's own zero. Each pair is a height above the slab's middle in Å and the energy in eV.

```
−18.10 4.340; −17.60 4.340; −17.10 4.340; −16.60 4.340; −16.10 4.340; −15.60 4.340; −15.10 4.340; −14.60 4.340; −14.10 4.340; −13.60 4.338; −13.10 4.332; −12.60 4.303; −12.10 4.164; −11.60 3.512; −11.10 0.807; −10.60 −5.207; −10.10 −8.510; −9.60 −4.884; −9.10 0.880; −8.60 2.059; −8.10 −0.577; −7.60 −5.705; −7.10 −5.927; −6.60 −1.169; −6.10 2.397; −5.60 2.481; −5.10 −1.158; −4.60 −8.111; −4.10 −8.418; −3.60 −1.804; −3.10 2.326; −2.60 2.309; −2.10 −1.199; −1.60 −5.967; −1.10 −5.604; −0.60 −0.577; −0.10 2.239; 0.40 1.412; 0.90 −4.734; 1.40 −9.505; 1.90 −6.329; 2.40 0.612; 2.90 2.391; 3.40 0.554; 3.90 −4.707; 4.40 −6.480; 4.90 −2.588; 5.40 1.861; 5.90 2.618; 6.40 0.232; 6.90 −7.116; 7.40 −9.329; 7.90 −4.023; 8.40 1.389; 8.90 1.886; 9.40 −0.947; 9.90 −6.148; 10.40 −6.326; 10.90 −1.564; 11.40 2.088; 11.90 2.852; 12.40 3.014; 12.90 3.049; 13.40 3.057; 13.90 3.058; 14.40 3.059; 14.90 3.059; 15.40 3.058; 15.90 3.058; 16.40 3.058; 16.90 3.058; 17.40 3.058; 17.90 3.058
```

The vacuum level, read 1.5 Å from the cell's edge, is 4.340 eV below the slab and 3.058 above it. It changes by 0.000 eV over the next 0.7 Å inward.

VASP printed the potential at each atom's core, and the levels at the k-points of the slab's highest filled one and its lowest empty one:

```
 average (electrostatic) potential at core
       1-100.1083       2-100.1636       3-100.0311       4-100.2401       5 -70.5447
       6 -70.3475       7 -70.4714       8 -70.9643       9 -70.6899      10 -71.1194
      11 -70.4288      12 -70.4810      13 -70.9172      14 -70.7119      15 -70.7000
      16 -70.9746      17 -70.6182      18 -70.7079      19 -70.5812      20 -70.5500
      21 -70.6540      22 -70.6610      23 -70.6727      24 -70.6433      25 -70.7317
      26 -70.7750      27 -70.7597      28 -70.5654      29 -70.6875      30 -70.7846
      31 -70.6783      32 -70.9962      33 -70.7906      34 -70.9309      35 -70.8683
      36 -70.7674      37 -70.5190      38 -70.6253      39 -70.7270      40 -70.6580
      41 -70.8875      42 -70.8891      43 -70.8632      44 -70.8919      45 -70.8748
      46 -70.9125      47 -70.8707      48 -70.9054      49 -70.4949      50 -70.5927
      51 -70.3240      52 -70.6197      53 -66.9712      54 -66.2861      55 -66.4270
      56 -66.3784      57 -78.7625      58 -78.7471      59 -78.7276      60 -78.6984
      61 -78.7913      62 -78.7442      63 -78.8200      64 -78.7699      65 -78.8434
      66 -78.8910      67 -78.8031      68 -78.8647      69 -79.4076      70 -79.4136
      71 -79.5124      72 -79.5252      73-101.7466      74-101.6440      75 -62.6720
      76 -62.4486      77 -62.3208      78 -62.4805      79 -62.4931      80 -62.4925

 spin component 1
 k-point     2 :       0.3333    0.0000    0.0000
  band No.  band energies     occupation 
    366      -1.9153      1.00000
    367      -1.8626      1.00000
    368      -1.7753      1.00000
    369       0.3490      0.00000
    370       0.5477      0.00000
    371       1.4921      0.00000

 spin component 2
 k-point     1 :       0.0000    0.0000    0.0000
  band No.  band energies     occupation 
    346      -2.3061      1.00000
    347      -2.2658      1.00000
    348      -2.2165      1.00000
    349       0.2729      0.00000
    350       0.4677      0.00000
    351       1.5098      0.00000
```

The potential at each atom's core, in eV, is compared with that at the same site of the crystal. The atoms marked as inner give the shift between the two zeros, and the others show how far the face's influence reaches.

| Atom | Height (Å) | In the slab | In the crystal | Shift | Inner |
| --- | --- | --- | --- | --- | --- |
| Br 5 | −10.74 | −70.545 | −68.522 | −2.023 |  |
| Br 10 | −10.38 | −71.119 | −68.744 | −2.376 |  |
| Br 8 | −10.34 | −70.964 | −68.819 | −2.145 |  |
| Sr 53 | −10.29 | −66.971 | −64.248 | −2.723 |  |
| Br 6 | −10.14 | −70.347 | −68.595 | −1.752 |  |
| Br 7 | −10.11 | −70.471 | −68.514 | −1.958 |  |
| Hg 73 | −10.08 | −101.747 | −99.468 | −2.279 |  |
| Pb 75 | −10.03 | −62.672 | −60.327 | −2.345 |  |
| Br 9 | −10.03 | −70.690 | −68.631 | −2.059 |  |
| Br 11 | −9.94 | −70.429 | −68.689 | −1.740 |  |
| Mn 1 | −9.83 | −100.108 | −97.892 | −2.217 |  |
| Br 12 | −9.76 | −70.481 | −68.606 | −1.875 |  |
| Cs 58 | −7.61 | −78.747 | −76.610 | −2.137 |  |
| Cs 57 | −7.54 | −78.763 | −76.608 | −2.154 |  |
| Br 14 | −7.34 | −70.712 | −68.469 | −2.243 |  |
| Br 13 | −7.31 | −70.917 | −68.441 | −2.476 |  |
| Br 15 | −7.23 | −70.700 | −68.573 | −2.127 |  |
| Cs 60 | −7.20 | −78.698 | −76.585 | −2.114 |  |
| Cs 59 | −7.19 | −78.728 | −76.566 | −2.162 |  |
| Br 16 | −7.17 | −70.975 | −68.554 | −2.420 |  |
| Br 17 | −4.53 | −70.618 | −68.469 | −2.149 | yes |
| Br 18 | −4.43 | −70.708 | −68.453 | −2.255 | yes |
| Br 19 | −4.41 | −70.581 | −68.406 | −2.175 | yes |
| Pb 76 | −4.39 | −62.449 | −60.204 | −2.245 | yes |
| Sr 54 | −4.33 | −66.286 | −64.047 | −2.239 | yes |
| Mn 2 | −4.33 | −100.164 | −97.795 | −2.369 | yes |
| Br 20 | −4.32 | −70.550 | −68.440 | −2.110 | yes |
| Br 21 | −4.30 | −70.654 | −68.435 | −2.219 | yes |
| Pb 77 | −4.27 | −62.321 | −60.204 | −2.117 | yes |
| Br 22 | −4.26 | −70.661 | −68.455 | −2.206 | yes |
| Br 23 | −4.24 | −70.673 | −68.408 | −2.264 | yes |
| Br 24 | −4.16 | −70.643 | −68.469 | −2.174 | yes |
| Br 25 | −1.64 | −70.732 | −68.524 | −2.207 | yes |
| Cs 61 | −1.56 | −78.791 | −76.588 | −2.203 | yes |
| Cs 62 | −1.51 | −78.744 | −76.579 | −2.166 | yes |
| Br 26 | −1.39 | −70.775 | −68.577 | −2.198 | yes |
| Br 27 | −1.36 | −70.760 | −68.597 | −2.163 | yes |
| Br 28 | −1.26 | −70.565 | −68.441 | −2.124 | yes |
| Cs 63 | −1.21 | −78.820 | −76.621 | −2.198 | yes |
| Cs 64 | −1.17 | −78.770 | −76.601 | −2.169 | yes |
| Br 29 | 1.17 | −70.688 | −68.522 | −2.166 | yes |
| Sr 55 | 1.33 | −66.427 | −64.248 | −2.179 | yes |
| Br 30 | 1.38 | −70.785 | −68.595 | −2.189 | yes |
| Br 31 | 1.41 | −70.678 | −68.514 | −2.165 | yes |
| Br 32 | 1.42 | −70.996 | −68.819 | −2.177 | yes |
| Hg 74 | 1.45 | −101.644 | −99.468 | −2.176 | yes |
| Mn 3 | 1.46 | −100.031 | −97.892 | −2.139 | yes |
| Br 33 | 1.47 | −70.791 | −68.631 | −2.160 | yes |
| Br 34 | 1.51 | −70.931 | −68.744 | −2.187 | yes |
| Br 35 | 1.52 | −70.868 | −68.689 | −2.179 | yes |
| Pb 78 | 1.58 | −62.480 | −60.327 | −2.153 | yes |
| Br 36 | 1.76 | −70.767 | −68.606 | −2.161 | yes |
| Cs 65 | 4.12 | −78.843 | −76.608 | −2.235 | yes |
| Cs 66 | 4.14 | −78.891 | −76.610 | −2.281 | yes |
| Br 37 | 4.17 | −70.519 | −68.441 | −2.078 | yes |
| Br 38 | 4.29 | −70.625 | −68.469 | −2.156 | yes |
| Br 39 | 4.30 | −70.727 | −68.573 | −2.154 | yes |
| Cs 67 | 4.39 | −78.803 | −76.566 | −2.237 | yes |
| Cs 68 | 4.44 | −78.865 | −76.585 | −2.280 | yes |
| Br 40 | 4.56 | −70.658 | −68.554 | −2.104 | yes |
| Br 41 | 7.10 | −70.888 | −68.469 | −2.419 |  |
| Br 44 | 7.21 | −70.892 | −68.440 | −2.452 |  |
| Br 42 | 7.22 | −70.889 | −68.453 | −2.436 |  |
| Br 43 | 7.24 | −70.863 | −68.406 | −2.457 |  |
| Pb 79 | 7.27 | −62.493 | −60.204 | −2.289 |  |
| Br 45 | 7.28 | −70.875 | −68.435 | −2.440 |  |
| Sr 56 | 7.33 | −66.378 | −64.047 | −2.331 |  |
| Br 46 | 7.34 | −70.912 | −68.455 | −2.458 |  |
| Br 47 | 7.35 | −70.871 | −68.408 | −2.462 |  |
| Pb 80 | 7.37 | −62.492 | −60.204 | −2.289 |  |
| Br 48 | 7.39 | −70.905 | −68.469 | −2.436 |  |
| Mn 4 | 7.42 | −100.240 | −97.795 | −2.445 |  |
| Cs 69 | 9.95 | −79.408 | −76.588 | −2.819 |  |
| Cs 70 | 10.02 | −79.414 | −76.579 | −2.835 |  |
| Cs 71 | 10.14 | −79.512 | −76.621 | −2.891 |  |
| Br 49 | 10.16 | −70.495 | −68.524 | −1.971 |  |
| Cs 72 | 10.18 | −79.525 | −76.601 | −2.924 |  |
| Br 50 | 10.26 | −70.593 | −68.577 | −2.015 |  |
| Br 51 | 10.35 | −70.324 | −68.597 | −1.727 |  |
| Br 52 | 10.36 | −70.620 | −68.441 | −2.179 |  |

The 40 inner atoms' mean shift is −2.188 eV, with a scatter of 0.054 about a slope that, if it went on, would drop 0.03 eV from the middle to a side.

So the crystal's valence top lies at 0.487 + (−2.188) = −1.701 eV on the slab's zero. The ionisation energy is 3.699 − (−1.701) = 5.400 eV, as the mean of 6.04 below and 4.76 above. The electron affinity is that less the gap, 5.400 − 1.900 = 3.500 eV.

At each point of the relaxation the driver returned the mean vacuum level and the held cores' mean potential, in eV.

| Point | Vacuum | Cores | Difference |
| --- | --- | --- | --- |
| 1 | 3.706 | −73.737 | 77.443 |
| 2 | 3.699 | −73.732 | 77.431 |

For both energies the error in eV is 0.054 for the inner cores' scatter, 0.033 for the field inside and 0.012 for the last step of the relaxation, which combine as √(0.054² + 0.033² + 0.012²) = 0.064. The slab's highest filled level lies 0.07 eV below the crystal's valence top. Within the atoms' spheres it is 59% Br p, 23% Mn d and 14% Pb s, with 5% on the 25% of the atoms that lie within 2.5 Å of the outermost. The slab's lowest empty level lies 0.07 eV above the crystal's conduction bottom. Within the atoms' spheres it is 38% Hg s, 33% Br p and 13% Pb p, with 2% on the 25% of the atoms that lie within 2.5 Å of the outermost.

These are the states per eV and atom near the edges, by slices of height in Å. Energies are in eV from the crystal's valence top.

| Energy | −10.7 to −8.4 | −8.4 to −6.0 | −6.0 to −3.6 | −3.6 to −1.2 | −1.2 to 1.2 | 1.2 to 3.6 | 3.6 to 6.0 | 6.0 to 8.4 | 8.4 to 10.7 |
| --- | --- | --- | --- | --- | --- | --- | --- | --- | --- |
| −2.47 | 0.428 | 0.551 | 0.515 | 0.394 | 0.440 | 0.517 | 0.460 | 0.978 | 0.291 |
| −2.27 | 0.578 | 0.821 | 0.867 | 0.689 | 0.647 | 0.680 | 0.610 | 1.130 | 0.351 |
| −2.07 | 0.611 | 0.784 | 0.884 | 0.729 | 0.792 | 0.841 | 0.535 | 1.202 | 0.490 |
| −1.87 | 0.695 | 0.848 | 0.968 | 0.794 | 0.974 | 1.068 | 0.655 | 1.203 | 0.757 |
| −1.67 | 1.006 | 1.086 | 1.184 | 1.042 | 1.152 | 1.218 | 0.821 | 1.139 | 1.499 |
| −1.47 | 1.341 | 0.982 | 1.332 | 1.203 | 1.359 | 1.485 | 1.308 | 1.349 | 2.220 |
| −1.27 | 1.642 | 0.878 | 1.505 | 1.304 | 1.301 | 1.374 | 1.496 | 1.341 | 1.619 |
| −1.07 | 1.639 | 0.778 | 1.575 | 1.110 | 0.898 | 0.904 | 0.941 | 0.520 | 0.375 |
| −0.87 | 0.969 | 0.320 | 0.630 | 0.484 | 0.515 | 0.558 | 0.363 | 0.387 | 0.183 |
| −0.67 | 0.542 | 0.123 | 0.403 | 0.222 | 0.249 | 0.311 | 0.161 | 0.299 | 0.135 |
| −0.47 | 0.288 | 0.082 | 0.288 | 0.162 | 0.186 | 0.225 | 0.093 | 0.127 | 0.053 |
| −0.27 | 0.159 | 0.026 | 0.079 | 0.051 | 0.084 | 0.111 | 0.057 | 0.145 | 0.039 |
| −0.07 | 0.074 | 0.021 | 0.140 | 0.070 | 0.073 | 0.091 | 0.034 | 0.029 | 0.012 |
| 0.13 | 0.002 | 0.002 | 0.016 | 0.007 | 0.004 | 0.004 | 0.001 | 0.001 | 0.000 |
| 0.33 | 0.000 | 0.000 | 0.000 | 0.000 | 0.000 | 0.000 | 0.000 | 0.000 | 0.000 |
| 0.53 | 0.000 | 0.000 | 0.000 | 0.000 | 0.000 | 0.000 | 0.000 | 0.000 | 0.000 |
| 0.73 | 0.000 | 0.000 | 0.000 | 0.000 | 0.000 | 0.000 | 0.000 | 0.000 | 0.000 |
| 0.93 | 0.000 | 0.000 | 0.000 | 0.000 | 0.000 | 0.000 | 0.000 | 0.000 | 0.000 |
| 1.13 | 0.000 | 0.000 | 0.000 | 0.000 | 0.000 | 0.000 | 0.000 | 0.000 | 0.000 |
| 1.33 | 0.000 | 0.000 | 0.000 | 0.000 | 0.000 | 0.000 | 0.000 | 0.000 | 0.000 |
| 1.53 | 0.000 | 0.000 | 0.000 | 0.000 | 0.000 | 0.000 | 0.000 | 0.000 | 0.000 |
| 1.73 | 0.000 | 0.000 | 0.000 | 0.001 | 0.005 | 0.007 | 0.001 | 0.000 | 0.000 |
| 1.93 | 0.012 | 0.005 | 0.013 | 0.019 | 0.145 | 0.199 | 0.024 | 0.009 | 0.006 |
| 2.13 | 0.258 | 0.021 | 0.018 | 0.020 | 0.112 | 0.152 | 0.018 | 0.007 | 0.004 |
| 2.33 | 0.189 | 0.013 | 0.007 | 0.004 | 0.004 | 0.004 | 0.000 | 0.000 | 0.000 |
| 2.53 | 0.004 | 0.000 | 0.000 | 0.000 | 0.000 | 0.000 | 0.000 | 0.000 | 0.000 |
| 2.73 | 0.000 | 0.000 | 0.000 | 0.000 | 0.000 | 0.000 | 0.000 | 0.000 | 0.000 |
| 2.93 | 0.004 | 0.001 | 0.002 | 0.001 | 0.000 | 0.000 | 0.000 | 0.000 | 0.000 |
| 3.13 | 0.124 | 0.040 | 0.062 | 0.023 | 0.002 | 0.001 | 0.000 | 0.002 | 0.000 |
| 3.33 | 0.103 | 0.033 | 0.044 | 0.019 | 0.011 | 0.014 | 0.008 | 0.100 | 0.018 |
| 3.53 | 0.040 | 0.011 | 0.092 | 0.041 | 0.050 | 0.070 | 0.022 | 0.311 | 0.060 |
| 3.73 | 0.247 | 0.053 | 0.464 | 0.185 | 0.164 | 0.223 | 0.048 | 0.465 | 0.110 |
| 3.93 | 0.401 | 0.068 | 0.607 | 0.240 | 0.258 | 0.360 | 0.070 | 0.788 | 0.170 |
| 4.13 | 0.653 | 0.070 | 0.793 | 0.305 | 0.396 | 0.558 | 0.079 | 0.857 | 0.185 |
| 4.33 | 0.454 | 0.073 | 0.679 | 0.279 | 0.357 | 0.493 | 0.076 | 0.480 | 0.119 |

Over the lowest such faces of the orderings F2-1, F2-6 and F2-60, which stand for 97% of the weight at 300 K, the ionisation energy averages 6.27 eV with a spread of 0.29, and the affinity 3.90 eV with a spread of 0.29, with the same correction from HSE06 for each. The weighted means are (0.645 × 6.182 + 0.179 × 6.845 + 0.146 × 5.940)/0.970 = 6.268 and (0.645 × 3.828 + 0.179 × 4.459 + 0.146 × 3.501)/0.970 = 3.895 eV.

### Wall times

VASP, r²SCAN+rVV10+U: the crystal of 40 atoms on a 3×2×2 mesh took 20 minutes on a machine with 60 CPU cores. VASP, HSE06 and r²SCAN+rVV10+U together: the crystal of 40 atoms on a 2×1×1 mesh took 32 minutes on a machine with 60 CPU cores. VASP, HSE06 and r²SCAN+rVV10+U together: the thin slab of 40 atoms on a 1×1×1 mesh took 42 minutes on half of a machine with 60 CPU cores.

### Result

On (011), the lowest of the faces that give band edges in DFT, the ionisation energy is 6.18 ± 0.36 eV and the electron affinity 3.83 ± 0.36 eV in the HSE06-shifted levels, with a gap of 2.35 eV. These are the means of its two unlike sides. The error in eV is 0.124 for the inner cores' scatter, 0.048 for the field inside, 0.066 for the last step of the relaxation, 0.007 for the mesh and 0.330 for the hybrid's shift, which combine as √(0.124² + 0.048² + 0.066² + 0.007² + 0.330²) = 0.362, and leaves out the functional's own. In r²SCAN+rVV10+U they are 5.64 and 3.83 eV.

By the Schottky–Mott rule, which ignores the interface's own states, the barrier for electrons from Al is 0.31 eV, and that for holes from Pt is 0.35 eV. Water's redox levels weren't simulated, so nothing is claimed about splitting it.

### Limits

The faces are clean and in vacuum. Water, adsorbates or another termination add dipoles, which would move these levels. Spin–orbit coupling is left out, and would move an edge that lies on a heavy element. An edge that lies in a shell with a U moves with that U, whose own error isn't in the bar, and multiplets are left out.

The orderings also differ in spin order: the spins start opposed in F2-1, and parallel in F2-6 and F2-60. Their differences, and any mean or spread, include that effect.

## Adsorption of small molecules on Cs₈Sr₂Mn₂HgPb₃Br₂₄, polymorph F2

### Set-up

The slabs are cut from F2-1, the ordering of polymorph F2 that stands for the most weight at 300 K, 65%. Its indices are those of the surface energies.

The adsorption energy is E = E_both − E_slab − E_molecule, which is negative where the molecule binds. It bears on how the crystal takes to air, and on its use as a sensor or a catalyst.

The face is (011), on its best cut. It is the upper side of the (011) slab, whose other side differs and isn't searched. It is in a slab of 80 atoms whose surface cell is 7.99 by 15.99 Å at 90.0°, with one molecule in it. The sites are searched in PET-MAD, an open machine-learned potential trained on r²SCAN, with the D3 dispersion correction added. In each try the molecule is turned at random, lowered at a random place until it touches, and relaxed together with 20 of the slab's atoms. Those over 4 Å under the top are held. So are the magnetic atoms and their nearest neighbours, out to 1.15 times each one's shortest distance, where PET-OMat had relaxed them, since PET-MAD has no spin. Any binding to them is therefore unsure, in either direction. Water is also started split, as OH and H. A molecule counts as split if its own bonds have changed. After each try the molecule is taken away and the face relaxed again. If that lies over 0.05 eV under the clean face, the molecule has also set off a change of the face, and E_slab is the changed face's energy. A try doesn't count if it gains over 6 eV, if it only swaps an H with the slab, or if the molecule or a piece of it ends over 4.5 Å from the slab.

### The search

PET-MAD returned −295.1905 eV for the clean slab, and the following for the molecules alone.

| Molecule | Energy (eV) | Bonds (Å) |
| --- | --- | --- |
| H₂O | −15.3019 | O–H 0.96, O–H 0.96 |
| CO₂ | −24.7570 | C–O 1.16, C–O 1.16 |
| CO | −16.0395 | O–C 1.13 |
| NH₃ | −20.7768 | N–H 1.01, N–H 1.01, N–H 1.01 |

#### H₂O

The contacts are the shortest distance from each of the molecule's elements to the slab, and name the molecule's atom first. The height is its mean above the face's outermost atom.

| Started | Ended | Energy (eV) | E_slab (eV) | Adsorption energy (eV) | Its bonds (Å) | Closest contacts (Å) | Height (Å) | Face's largest move (Å) | Counts |
| --- | --- | --- | --- | --- | --- | --- | --- | --- | --- |
| split | whole | −311.0908 | −295.1905 | −0.598 | O–H 0.97, O–H 0.97 | H–Br 2.41, O–Cs 3.21 | 0.45 | 0.48 | yes |
| whole | whole | −311.0620 | −295.1905 | −0.570 | O–H 0.96, O–H 0.98 | H–Br 2.26, O–Cs 3.14 | 1.53 | 0.60 | yes |
| whole | whole | −311.0606 | −295.1905 | −0.568 | O–H 0.96, O–H 0.98 | H–Br 2.26, O–Cs 3.14 | 1.48 | 0.55 | yes |
| whole | whole | −311.0606 | −295.1905 | −0.568 | O–H 0.97, O–H 0.97 | H–Br 2.40, O–Cs 2.99 | 0.95 | 0.70 | yes |
| whole | whole | −311.0605 | −295.1905 | −0.568 | O–H 0.97, O–H 0.97 | H–Br 2.42, O–Cs 2.98 | 0.87 | 0.70 | yes |
| whole | whole | −311.0468 | −295.1905 | −0.554 | O–H 0.97, O–H 0.97 | H–Br 2.40, O–Cs 3.00 | 0.89 | 0.74 | yes |
| whole | whole | −311.0355 | −295.1905 | −0.543 | O–H 0.96, O–H 0.98 | H–Br 2.26, O–Cs 3.18 | 1.59 | 0.62 | yes |
| split | whole | −311.0311 | −295.1905 | −0.539 | O–H 0.96, O–H 0.98 | H–Br 2.25, O–Cs 3.15 | 1.52 | 0.60 | yes |
| split | whole | −311.0252 | −295.1905 | −0.533 | O–H 0.96, O–H 0.98 | H–Br 2.26, O–Cs 3.23 | 1.48 | 0.54 | yes |
| whole | whole | −311.0226 | −295.1905 | −0.530 | O–H 0.96, O–H 0.98 | H–Br 2.24, O–Cs 3.11 | 1.54 | 0.68 | yes |
| split | whole | −311.0166 | −295.1905 | −0.524 | O–H 0.96, O–H 0.98 | H–Br 2.22, O–Br 3.19 | 1.69 | 0.63 | yes, though still falling |
| whole | whole | −311.0064 | −295.1905 | −0.514 | O–H 0.96, O–H 0.98 | H–Br 2.25, O–Br 3.22 | 1.66 | 0.51 | yes |
| whole | whole | −310.9524 | −295.1905 | −0.460 | O–H 0.96, O–H 0.97 | H–Br 2.38, O–Cs 3.00 | 1.84 | 0.71 | yes |
| split | whole | −310.9387 | −295.1905 | −0.446 | O–H 0.96, O–H 0.97 | H–Br 2.33, O–Cs 3.19 | 2.20 | 0.38 | yes, though still falling |
| split | whole | −310.9385 | −295.1905 | −0.446 | O–H 0.96, O–H 0.98 | H–Br 2.31, O–Cs 3.02 | 2.13 | 0.34 | yes |
| split | whole | −310.9334 | −295.1905 | −0.441 | O–H 0.96, O–H 0.97 | H–Br 2.30, O–Cs 3.08 | 1.69 | 0.48 | yes |
| whole | whole | −310.9296 | −295.1905 | −0.437 | O–H 0.96, O–H 0.97 | H–Br 2.35, O–Cs 3.02 | 2.25 | 0.36 | yes |
| split | whole | −310.9287 | −295.1905 | −0.436 | O–H 0.96, O–H 0.97 | H–Br 2.34, O–Cs 3.03 | 2.27 | 0.32 | yes |
| whole | whole | −310.9276 | −295.1905 | −0.435 | O–H 0.96, O–H 0.97 | H–Br 2.34, O–Cs 3.00 | 2.06 | 0.58 | yes |
| whole | whole | −310.9101 | −295.1905 | −0.418 | O–H 0.96, O–H 0.97 | H–Br 2.41, O–Cs 3.01 | 1.88 | 0.33 | yes |
| split | whole | −310.7801 | −295.1905 | −0.288 | O–H 0.96, O–H 0.96 | O–Cs 3.08, H–Br 3.46 | 2.74 | 0.37 | yes, though still falling |
| whole | whole | −310.7618 | −295.1905 | −0.269 | O–H 0.96, O–H 0.96 | O–Cs 3.08, H–Cs 3.74 | 3.14 | 0.19 | yes |
| whole | whole | −310.7571 | −295.1905 | −0.265 | O–H 0.96, O–H 0.96 | O–Cs 3.16, H–Cs 3.81 | 3.30 | 0.23 | yes |
| split | split | −307.2535 | −295.1905 | 3.239 | H–H 0.74 | O–Br 1.82, H–Br 3.22 | 0.72 | 0.76 | yes |
| split | split | −306.7928 | −295.1905 | 3.700 | H–H 0.74 | O–Br 1.79, H–Br 3.21 | 1.28 | 0.51 | yes |
| split | split | −305.6629 | −295.1905 | 4.829 | O–H 0.99 | O–Cs 2.51, H–Cs 2.98 | 2.39 | 0.18 | yes, though still falling |
| split | split | −305.4876 | −295.1905 | 5.005 | O–H 0.96 | O–Cs 2.77, H–Cs 2.88 | 2.22 | 0.32 | yes, though still falling |
| split | split | −304.9568 | −295.1905 | 5.536 | O–H 0.97 | O–Br 2.46, H–Br 2.67 | 1.52 | 0.63 | yes, though still falling |

#### CO₂

| Started | Ended | Energy (eV) | E_slab (eV) | Adsorption energy (eV) | Its bonds (Å) | Closest contacts (Å) | Height (Å) | Face's largest move (Å) | Counts |
| --- | --- | --- | --- | --- | --- | --- | --- | --- | --- |
| whole | whole | −320.4709 | −295.1905 | −0.523 | C–O 1.16, C–O 1.16 | O–Cs 3.22, C–Br 3.68 | 2.21 | 0.42 | yes |
| whole | whole | −320.4703 | −295.1905 | −0.523 | C–O 1.16, C–O 1.16 | O–Cs 3.23, C–Br 3.66 | 2.26 | 0.32 | yes |
| whole | whole | −320.4629 | −295.1905 | −0.515 | C–O 1.16, C–O 1.16 | O–Cs 3.22, C–Br 3.60 | 2.24 | 0.43 | yes |
| whole | whole | −320.4610 | −295.1905 | −0.514 | C–O 1.16, C–O 1.16 | O–Cs 3.23, C–Br 3.62 | 2.29 | 0.32 | yes |
| whole | whole | −320.4583 | −295.1905 | −0.511 | C–O 1.16, C–O 1.16 | O–Cs 3.21, C–Br 3.73 | 2.23 | 0.36 | yes |
| whole | whole | −320.4569 | −295.1905 | −0.509 | C–O 1.16, C–O 1.16 | O–Cs 3.21, C–Br 3.65 | 2.25 | 0.52 | yes |
| whole | whole | −320.4558 | −295.1905 | −0.508 | C–O 1.16, C–O 1.16 | O–Cs 3.23, C–Br 3.62 | 2.24 | 0.38 | yes |
| whole | whole | −320.4519 | −295.1905 | −0.504 | C–O 1.16, C–O 1.16 | O–Cs 3.22, C–Br 3.63 | 2.22 | 0.29 | yes |
| whole | whole | −320.2956 | −295.1905 | −0.348 | C–O 1.16, C–O 1.17 | O–Cs 3.21, C–Cs 4.30 | 3.87 | 0.19 | yes |
| whole | whole | −320.2932 | −295.1905 | −0.346 | C–O 1.16, C–O 1.16 | O–Cs 3.23, C–Br 3.82 | 3.17 | 0.21 | yes |
| whole | whole | −320.2753 | −295.1905 | −0.328 | C–O 1.16, C–O 1.17 | O–Cs 3.31, C–Cs 4.32 | 3.92 | 0.15 | yes |
| whole | whole | −320.2741 | −295.1905 | −0.327 | C–O 1.16, C–O 1.17 | O–Cs 3.52, C–Cs 4.34 | 4.00 | 0.16 | yes |
| whole | whole | −320.2610 | −295.1905 | −0.314 | C–O 1.16, C–O 1.16 | O–Cs 3.60, C–Cs 4.08 | 3.54 | 0.27 | yes |
| whole | whole | −320.2480 | −295.1905 | −0.301 | C–O 1.16, C–O 1.16 | C–Br 3.34, O–Br 3.52 | 3.06 | 0.15 | yes |

#### CO

| Started | Ended | Energy (eV) | E_slab (eV) | Adsorption energy (eV) | Its bonds (Å) | Closest contacts (Å) | Height (Å) | Face's largest move (Å) | Counts |
| --- | --- | --- | --- | --- | --- | --- | --- | --- | --- |
| whole | whole | −311.4099 | −295.1905 | −0.180 | O–C 1.13 | C–Br 3.52, O–Cs 3.75 | 2.36 | 0.23 | yes |
| whole | whole | −311.4038 | −295.1905 | −0.174 | O–C 1.13 | C–Br 3.48, O–Cs 3.77 | 2.35 | 0.38 | yes |
| whole | whole | −311.4025 | −295.1905 | −0.173 | O–C 1.13 | C–Cs 3.55, O–Cs 3.82 | 2.45 | 0.32 | yes |
| whole | whole | −311.4024 | −295.1905 | −0.172 | O–C 1.13 | C–Br 3.48, O–Br 3.80 | 2.37 | 0.31 | yes |
| whole | whole | −311.4022 | −295.1905 | −0.172 | O–C 1.13 | C–Cs 3.52, O–Cs 3.86 | 2.50 | 0.22 | yes |
| whole | whole | −311.4022 | −295.1905 | −0.172 | O–C 1.13 | C–Cs 3.51, O–Cs 3.94 | 2.48 | 0.25 | yes |
| whole | whole | −311.4014 | −295.1905 | −0.171 | O–C 1.13 | C–Cs 3.52, O–Cs 3.91 | 2.44 | 0.09 | yes |
| whole | whole | −311.3999 | −295.1905 | −0.170 | O–C 1.13 | C–Cs 3.52, O–Cs 3.82 | 2.50 | 0.21 | yes |
| whole | whole | −311.3918 | −295.1905 | −0.162 | O–C 1.13 | C–Cs 3.51, O–Br 4.02 | 2.58 | 0.32 | yes |
| whole | whole | −311.3913 | −295.1905 | −0.161 | O–C 1.13 | C–Cs 3.53, O–Br 3.90 | 2.46 | 0.33 | yes |
| whole | whole | −311.3451 | −295.1905 | −0.115 | O–C 1.13 | C–Cs 3.50, O–Cs 4.56 | 3.50 | 0.18 | yes |
| whole | whole | −311.2974 | −295.1905 | −0.068 | O–C 1.13 | O–Cs 3.77, C–Cs 4.38 | 3.65 | 0.13 | yes |
| whole | whole | −311.2893 | −295.1905 | −0.059 | O–C 1.13 | O–Cs 3.72, C–Cs 4.65 | 3.76 | 0.05 | yes |
| whole | whole | −311.2765 | −295.1905 | −0.047 | O–C 1.13 | C–Br 3.38, O–Br 3.75 | 3.18 | 0.13 | yes |

#### NH₃

| Started | Ended | Energy (eV) | E_slab (eV) | Adsorption energy (eV) | Its bonds (Å) | Closest contacts (Å) | Height (Å) | Face's largest move (Å) | Counts |
| --- | --- | --- | --- | --- | --- | --- | --- | --- | --- |
| whole | whole | −316.3985 | −295.1905 | −0.431 | N–H 1.01, N–H 1.02, N–H 1.02 | H–Br 2.70, N–Cs 3.15 | 1.85 | 0.69 | yes |
| whole | whole | −316.3911 | −295.1905 | −0.424 | N–H 1.01, N–H 1.01, N–H 1.02 | H–Br 2.71, N–Cs 3.14 | 1.85 | 0.51 | yes |
| whole | whole | −316.3904 | −295.1905 | −0.423 | N–H 1.01, N–H 1.01, N–H 1.02 | H–Br 2.77, N–Cs 3.15 | 1.98 | 0.54 | yes |
| whole | whole | −316.3888 | −295.1905 | −0.421 | N–H 1.01, N–H 1.02, N–H 1.02 | H–Br 2.72, N–Cs 3.15 | 1.89 | 0.57 | yes |
| whole | whole | −316.3882 | −295.1905 | −0.421 | N–H 1.01, N–H 1.02, N–H 1.02 | H–Br 2.73, N–Cs 3.15 | 1.87 | 0.60 | yes |
| whole | whole | −316.3865 | −295.1905 | −0.419 | N–H 1.01, N–H 1.01, N–H 1.02 | H–Br 2.69, N–Cs 3.14 | 1.89 | 0.61 | yes |
| whole | whole | −316.3793 | −295.1905 | −0.412 | N–H 1.01, N–H 1.01, N–H 1.02 | H–Br 2.58, N–Cs 3.15 | 1.23 | 0.63 | yes |
| whole | whole | −316.3677 | −295.1905 | −0.400 | N–H 1.01, N–H 1.01, N–H 1.02 | H–Br 2.59, N–Cs 3.16 | 1.57 | 0.45 | yes |
| whole | whole | −316.3659 | −295.1905 | −0.399 | N–H 1.01, N–H 1.01, N–H 1.02 | H–Br 2.82, N–Cs 3.17 | 2.26 | 0.27 | yes |
| whole | whole | −316.3280 | −295.1905 | −0.361 | N–H 1.01, N–H 1.01, N–H 1.02 | H–Br 2.86, N–Cs 3.18 | 2.65 | 0.55 | yes |
| whole | whole | −316.3131 | −295.1905 | −0.346 | N–H 1.01, N–H 1.01, N–H 1.02 | H–Br 2.72, N–Cs 3.19 | 2.66 | 0.21 | yes |
| whole | whole | −316.2589 | −295.1905 | −0.292 | N–H 1.01, N–H 1.01, N–H 1.01 | N–Cs 3.25, H–Cs 3.72 | 3.19 | 0.16 | yes |
| whole | whole | −316.2572 | −295.1905 | −0.290 | N–H 1.01, N–H 1.01, N–H 1.01 | N–Cs 3.25, H–Cs 3.64 | 3.13 | 0.12 | yes |
| whole | whole | −316.2553 | −295.1905 | −0.288 | N–H 1.01, N–H 1.01, N–H 1.01 | N–Cs 3.23, H–Cs 3.68 | 3.11 | 0.26 | yes |

For the most strongly bound try, H₂O, E = −311.0908 − (−295.1905) − (−15.3019) = −0.598 eV. The whole search took 9 minutes on a machine with 60 CPU cores.

### Result

| Molecule | PET-MAD (eV) | Closest contacts (Å) |
| --- | --- | --- |
| H₂O | −0.60 | H–Br 2.41, O–Cs 3.21 |
| CO₂ | −0.52 | O–Cs 3.22, C–Br 3.68 |
| NH₃ | −0.43 | H–Br 2.70, N–Cs 3.15 |
| CO | −0.18 | C–Br 3.52, O–Cs 3.75 |
| H₂O, split | 3.24 | O–Br 1.82, H–Br 3.22 |

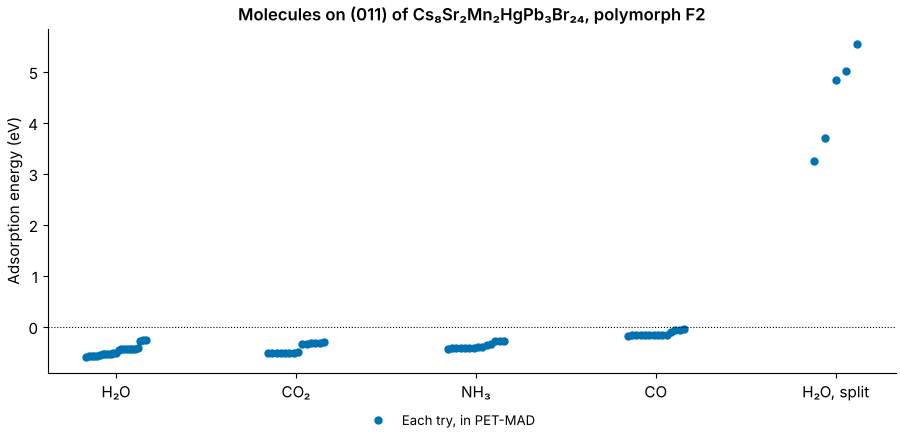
The adsorption energy at the end of each try that counts. Below zero the molecule is bound.

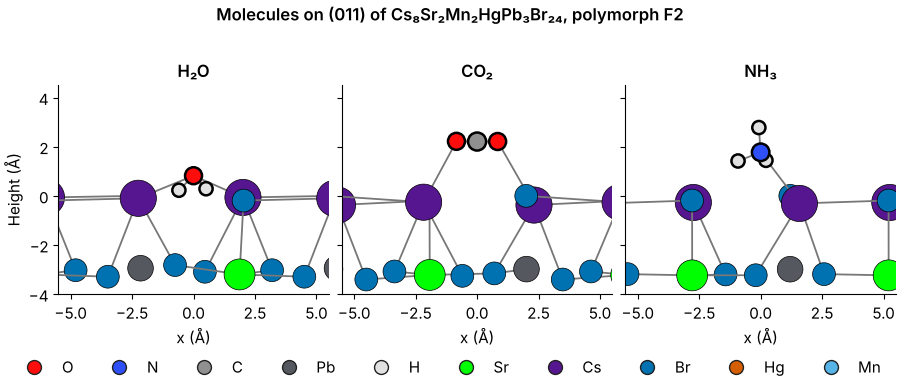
The geometries of the most strongly bound molecules in PET-MAD, seen along y, with a slice of the slab 7.2 Å deep. The molecule's atoms have heavy outlines and are drawn in front, and heights are from the face's outermost atom, which can lie outside the slice.

### Limits

These are static energies at 0 K for one molecule in each cell, with no zero-point energy or entropy. No barrier to splitting was calculated, and a search from random starts can miss the lowest site. Molecules with a spin, such as O₂, were left out, as PET-MAD has none. CO₂ was only started straight, and its lowest try stayed nearly so. Bent and bonded to the face, it might bind far more strongly. Spin–orbit coupling is left out, though it is strong in Hg and Pb. No try has a value in DFT, so these have no error bar.
